# Simulated properties of In2Ni3Si3, polymorph S99

The nominal charges in In2Ni3Si3 are In +3, Ni +2 and Si -4. A structure search gave the polymorphs and their orderings their names. Our DFT code, like VASP, is a plane-wave DFT code. These logs supplement a report on the compound, whose other calculations supply the inputs that aren't derived here.

## Magnetism of In2Ni3Si3, polymorph S99

These runs look for the magnetic ground state. They fix a Hubbard U, try several fillings of the open shells, and go on to compare spin orders where there are any to compare.

Starting structure, polymorph S99, as r²SCAN+rVV10 relaxed it
atoms  volume (Å³ an atom)
32     15.433

Our DFT code, linear response in r²SCAN+U, polymorph S99, in a first state, with U in = Ni 4.0 eV, cell repeated 2×1×1
Crystal: 64 atoms, lattice volume = 987.698 Å³
Ni (atom 12 and its equivalents): n₀ = 9.0144, χ₀ = -0.3160 eV⁻¹, χ = -0.0727 eV⁻¹, U = 10.596 eV
Ni (atom 13 and its equivalents): n₀ = 9.0142, χ₀ = -0.3159 eV⁻¹, χ = -0.0727 eV⁻¹, U = 10.599 eV
Ni (atom 14 and its equivalents): n₀ = 9.0124, χ₀ = -0.3011 eV⁻¹, χ = -0.0727 eV⁻¹, U = 10.441 eV
Ni (atom 15 and its equivalents): n₀ = 9.0145, χ₀ = -0.3285 eV⁻¹, χ = -0.0754 eV⁻¹, U = 10.231 eV
Ni (atom 16 and its equivalents): n₀ = 9.0537, χ₀ = -0.3205 eV⁻¹, χ = -0.0737 eV⁻¹, U = 10.451 eV
Ni (atom 17 and its equivalents): n₀ = 9.0533, χ₀ = -0.3116 eV⁻¹, χ = -0.0734 eV⁻¹, U = 10.420 eV
Ni (atom 18 and its equivalents): n₀ = 9.0150, χ₀ = -0.3112 eV⁻¹, χ = -0.0720 eV⁻¹, U = 10.682 eV
Ni (atom 19 and its equivalents): n₀ = 9.0151, χ₀ = -0.3111 eV⁻¹, χ = -0.0721 eV⁻¹, U = 10.665 eV
(the other sites' lines are left out, though they count in each element's mean)

Our DFT code, linear response in r²SCAN+U, polymorph S99, in the lowest state of the search below, with U in = Ni 10.45 eV, cell repeated 2×1×1
Crystal: 64 atoms, lattice volume = 987.698 Å³
Ni (atom 12 and its equivalents): n₀ = 9.1892, χ₀ = -0.1984 eV⁻¹, χ = -0.0586 eV⁻¹, U = 12.023 eV
Ni (atom 13 and its equivalents): n₀ = 9.1890, χ₀ = -0.1984 eV⁻¹, χ = -0.0585 eV⁻¹, U = 12.042 eV
Ni (atom 14 and its equivalents): n₀ = 9.1838, χ₀ = -0.1877 eV⁻¹, χ = -0.0577 eV⁻¹, U = 11.992 eV
Ni (atom 15 and its equivalents): n₀ = 8.7035, χ₀ = -0.0774 eV⁻¹, χ = -0.0385 eV⁻¹, U = 13.058 eV
Ni (atom 16 and its equivalents): n₀ = 9.2301, χ₀ = -0.1936 eV⁻¹, χ = -0.0586 eV⁻¹, U = 11.887 eV
Ni (atom 17 and its equivalents): n₀ = 9.2296, χ₀ = -0.1936 eV⁻¹, χ = -0.0586 eV⁻¹, U = 11.883 eV
Ni (atom 18 and its equivalents): n₀ = 9.1862, χ₀ = -0.1987 eV⁻¹, χ = -0.0583 eV⁻¹, U = 12.126 eV
Ni (atom 19 and its equivalents): n₀ = 9.1861, χ₀ = -0.1987 eV⁻¹, χ = -0.0584 eV⁻¹, U = 12.081 eV
(the other sites' lines are left out, though they count in each element's mean)



Occupation-matrix control in r²SCAN+U, polymorph S99, Ni with 9 electrons: 5 of 5 starts converged (the shell has 5 high-spin fillings), and the lowest 5 are listed
start                                  above lowest (eV an ion)  gap (eV)  moments (μB)
↑ z2 xz yz x2-y2 xy, ↓ z2 xz yz x2-y2  0.0000                    0.00      Si |m| 0.04 to 0.12 Ni |m| 0.74 to 0.92
↑ z2 xz yz x2-y2 xy, ↓ z2 xz yz xy     0.0000                    0.00      Si |m| 0.04 to 0.12 Ni |m| 0.74 to 0.92
↑ z2 xz yz x2-y2 xy, ↓ z2 yz x2-y2 xy  0.0010                    0.00      Si |m| 0.04 to 0.13 Ni |m| 0.75 to 0.92
↑ z2 xz yz x2-y2 xy, ↓ xz yz x2-y2 xy  0.0013                    0.00      Si |m| 0.01 to 0.12 Ni |m| 0.77 to 0.93
↑ z2 xz yz x2-y2 xy, ↓ z2 xz x2-y2 xy  0.0021                    0.00      Si |m| 0.06 to 0.12 Ni |m| 0.75 to 0.92

Our DFT code, U-ramping in r²SCAN+U, polymorph S99 (some columns)
ramp step   1: up U = 0.0000 eV  F+E_penalty+E_count = -122715.73488789 eV  (n_scf = 38, accepted)
ramp step   2: up U = 0.2500 eV  F+E_penalty+E_count = -122714.29862062 eV  (n_scf = 19, accepted)
ramp step   3: up U = 0.5000 eV  F+E_penalty+E_count = -122712.87111268 eV  (n_scf = 19, accepted)
ramp step   4: up U = 1.0000 eV  F+E_penalty+E_count = -122710.04232132 eV  (n_scf = 20, accepted)
ramp step   5: up U = 1.5000 eV  F+E_penalty+E_count = -122707.24839010 eV  (n_scf = 20, accepted)
ramp step   6: up U = 2.2500 eV  F+E_penalty+E_count = -122703.12252108 eV  (n_scf = 21, accepted)
ramp step   7: up U = 3.0000 eV  F+E_penalty+E_count = -122699.07413993 eV  (n_scf = 20, accepted)
ramp step   8: up U = 3.7500 eV  F+E_penalty+E_count = -122695.10255412 eV  (n_scf = 19, accepted)
ramp step   9: up U = 4.5000 eV  F+E_penalty+E_count = -122691.20701991 eV  (n_scf = 18, accepted)
ramp step  10: up U = 5.2500 eV  F+E_penalty+E_count = -122687.38676875 eV  (n_scf = 18, accepted)
ramp step  11: up U = 6.0000 eV  F+E_penalty+E_count = -122683.64101799 eV  (n_scf = 18, accepted)
ramp step  12: up U = 6.7500 eV  F+E_penalty+E_count = -122679.96897129 eV  (n_scf = 17, accepted)
ramp step  13: up U = 7.5000 eV  F+E_penalty+E_count = -122676.36981631 eV  (n_scf = 17, accepted)
ramp step  14: up U = 8.2500 eV  F+E_penalty+E_count = -122672.84272378 eV  (n_scf = 16, accepted)
(the later steps, up to the full U, are left out; the next table has where the ramp ended)

The routes to the ground state at that U, polymorph S99. Each is named for its start, which the run is free to leave. The fillings tried have the nominal charge's count of electrons, or one within an electron of it. Where none of them beat the state that the search began with, an element's lowest filling is that state's
route                          E (eV)         gap (eV)  moments (μB)
lowest of all                  -122663.8423   0.0       Ni |m| 0.00 to 0.95
each element's lowest filling  -122663.34251  0.0       Si |m| 0.04 to 0.12 Ni |m| 0.74 to 0.92
Our code's search              -122663.8423   0.0       Ni |m| 0.00 to 0.95
U-ramping                      -122662.89576  0.0       Ni |m| 0.00 to 0.00

The state that goes on, after relaxation of the cell and atoms in r²SCAN+U+D4, polymorph S99
state                      atoms  volume (Å³ an atom)  space group  E (eV)         gap (eV)  moments (μB)
filling 1 (stopped short)  32     15.723               P1           -122669.48826  0.0       Ni |m| 0.00 to 0.96

The primitive cell to which the supercells and wavevectors below refer, and its spins, polymorph S99
a =   3.8108   0.0018  -0.0078  (Å; length 3.811)
b =  -0.0149   4.6394   0.0397  (Å; length 4.640)
c =  -0.7336  -1.3840  28.4468  (Å; length 28.490)
element  fractional position   moment (μB)
Ni       0.1947 0.6378 0.7259  +0.96
Ni       0.7617 0.2604 0.2792  +0.96

Collinear spin orders in r²SCAN+U, polymorph S99: the lowest 14 of 25, each against parallel spins in its own supercell (rows of the matrix on the primitive cell)
supercell    spins   above parallel (meV a primitive cell)  gap (eV)
101/010/002  uudd    -0.667                                 0.00
101/010/003  uuuddu  -0.640                                 0.00
101/010/002  uddu    -0.620                                 0.00
101/010/003  uuuudd  -0.581                                 0.00
101/010/003  uuduud  -0.505                                 0.00
101/010/003  uuuddd  -0.443                                 0.00
101/010/003  ududdu  -0.333                                 0.00
101/010/003  uududd  -0.325                                 0.00
101/010/002  uuud    -0.157                                 0.00
100/010/003  uuudud  -0.133                                 0.00
101/010/003  uuudud  0.228                                  0.00
101/011/003  uuudud  0.367                                  0.00
100/010/001  ud      0.867                                  0.00
101/011/003  uuuddd  0.955                                  0.00

The order that is called the lowest from here on, polymorph S99
uudd in 101/010/002

Orders of polymorph S99 that are left out of that ranking and of the fit
supercell    spins   above parallel (meV a primitive cell)  why
101/011/002  uudd    2.695                                  A shell's filling changed, in it or in its cell's parallel start.
100/011/002  uudd    3.093                                  A shell's filling changed, in it or in its cell's parallel start.
101/011/002  uddu    2.551                                  A shell's filling changed, in it or in its cell's parallel start.
100/011/002  uddu    3.093                                  A shell's filling changed, in it or in its cell's parallel start.
100/011/003  uuuddd  1.929                                  A shell's filling changed, in it or in its cell's parallel start.
100/011/003  uuduud  2.018                                  A shell's filling changed, in it or in its cell's parallel start.
100/011/003  ududdu  1.961                                  A shell's filling changed, in it or in its cell's parallel start.
100/011/003  uuuudd  1.986                                  A shell's filling changed, in it or in its cell's parallel start.
100/011/003  uuuddu  1.916                                  A shell's filling changed, in it or in its cell's parallel start.
100/011/003  uududd  2.039                                  A shell's filling changed, in it or in its cell's parallel start.
101/011/002  uuud    1.407                                  A shell's filling changed, in it or in its cell's parallel start.
100/011/002  uuud    1.562                                  A shell's filling changed, in it or in its cell's parallel start.
100/011/003  uuudud  1.021                                  A shell's filling changed, in it or in its cell's parallel start.

Heisenberg fit, E = −Σ J s·s′ over pairs of unit spins within 13.5 Å, polymorph S99: 25 orders, rms energy 0.807 meV, rms miss of an order that is left out 0.217 meV
pair   distance (Å)  pairs a cell  J (meV)         error (meV)
Ni–Ni  3.81–3.81     2             -0.086          0.225
Ni–Ni  4.64–4.64     2             0.509           0.116
Ni–Ni  6.00–6.01     4             not determined
Ni–Ni  7.62–7.62     2             not determined
Ni–Ni  8.91–8.91     2             not determined
Ni–Ni  8.93–8.93     2             not determined
Ni–Ni  9.28–9.28     2             not determined
Ni–Ni  10.02–10.04   4             not determined
Ni–Ni  11.43–11.43   2             not determined
Ni–Ni  11.99–11.99   2             not determined
Ni–Ni  12.02–12.02   2             not determined
Ni–Ni  12.33–12.33   2             not determined
Ni–Ni  12.35–12.35   2             not determined
Ni–Ni  12.84–12.84   1             not determined
Ni–Ni  13.02–13.02   1             not determined
Ni–Ni  13.22–13.22   1             not determined
Ni–Ni  13.39–13.39   1             not determined

Classical Monte Carlo on the fitted couplings, without anisotropy, polymorph S99. Those that aren't determined keep the damped fit's own values. The order parameter m is the root of the spins' share in their strongest wavevector, and the other columns are the largest cell's. χ is from the net moment's mean square with nothing subtracted, so in a cell with a net moment it grows with the cell
T (K)  m, 480 spins  m, 1008 spins  m, 4160 spins  C (k_B a spin)  χ (μB/T a spin)  net moment / saturation  wavevector
0.159  0.814         0.805          0.746          1.03            0.0609           0.003                    0.5 0 0.25
0.211  0.773         0.869          0.754          0.96            0.0599           0.004                    0.5 0 0.25
0.281  0.752         0.751          0.686          1.05            0.0516           0.004                    0.5 0 0
0.372  0.729         0.706          0.609          1.00            0.0569           0.005                    0.5 0 0.25
0.494  0.727         0.783          0.632          1.11            0.0596           0.005                    0.5 0 0.25
0.656  0.723         0.780          0.665          1.16            0.0623           0.006                    0.5 0 0
0.87   0.734         0.748          0.611          1.25            0.0631           0.007                    0.5 0 0.25
1.16   0.671         0.636          0.595          1.19            0.0585           0.008                    0.5 0 0.25
1.53   0.634         0.599          0.489          1.30            0.0682           0.010                    0.5 0 0.25
2      0.516         0.475          0.387          1.28            0.0686           0.012                    0.5 0 0.25
2.52   0.419         0.339          0.241          1.42            0.0696           0.013                    0.5 0 0.25
3.34   0.278         0.216          0.125          0.87            0.0791           0.016                    0.5 0 0.25
4.43   0.214         0.161          0.089          0.52            0.0562           0.016                    0.462 0 0
5.48   0.189         0.139          0.076          0.36            0.0513           0.017                    0.5 0 0.25

Peaks in that Monte Carlo, polymorph S99
spins  peak of m's variance (K)  maximum of smoothed C (K)  its height (k_B a spin)
480    0.35                      2.52                       1.59
1008   0.93                      2.18                       1.54
4160   0.53                      2.34                       1.57
peak of m's variance for 8 sets of couplings drawn from the fit's errors, each cooled through half as many temperatures, 480 spins (K): 0.11, 0.65, 0.66, 0.3, 0.51, 0.36, 0.29, 0.4
their standard deviation (K): 0.19
m at the lowest temperature (0.104 K), from the smallest cell to the largest: 0.718, 0.845, 0.868
the largest cell's strongest wavevector at the 23 temperatures below the peak: 0.5 0 0.25 at 19; 0.5 0 0 at 4
its highest m there: 0.868
m stays large well above the peak of its variance, so that peak may lie below the temperature at which the order is lost
changes of that wavevector where m > 0.7: 0.23–0.3 K, [0.5, 0.0, 0.25] to [0.5, 0.0, 0.0]

The lowest order after its own relaxation in r²SCAN+U+D4, polymorph S99. A supercell has its own k-mesh, so this energy doesn't compare with the primitive cell's
state         atoms  volume (Å³ an atom)  space group  E (eV)        gap (eV)  moments (μB)
lowest order  64     15.774               P1           -245339.3756  0.0       Ni |m| 0.00 to 0.97



Our DFT code, the lowest of the runs with spin–orbit coupling, polymorph S99. Fully relativistic potentials give this energy a zero of its own.
r²SCAN+U gives a shell that isn't half full too little orbital moment, in an f shell by several times, so its orbital and total moments here are unreliable
Magnetization: |M| = 0.0000 μB,  M = (-0.0000, -0.0000, -0.0000) μB
E sigma→0 (E₀):  -245134.424946 eV
--- Hubbard shell moments (per corrected site; Tr N in electrons; μ in μ_B) ---
  shell 0 (Ni): Tr N=9.1871  μ_S=(+0.0000, +0.0039, +0.0001)  μ_L=(-0.0004, +0.0001, -0.0003)  μ=(-0.0003, +0.0039, -0.0002)
  shell 1 (Ni): Tr N=9.1902  μ_S=(+0.0001, +0.0046, +0.0000)  μ_L=(-0.0003, -0.0001, -0.0003)  μ=(-0.0003, +0.0045, -0.0003)
  shell 2 (Ni): Tr N=9.1866  μ_S=(-0.0002, +0.0109, -0.0005)  μ_L=(-0.0009, +0.0012, -0.0002)  μ=(-0.0011, +0.0121, -0.0006)
  shell 3 (Ni): Tr N=8.7756  μ_S=(+0.0003, +1.0009, +0.0006)  μ_L=(+0.0276, +0.0682, +0.0348)  μ=(+0.0280, +1.0690, +0.0354)
  shell 4 (Ni): Tr N=9.2100  μ_S=(-0.0000, -0.0011, +0.0000)  μ_L=(+0.0001, -0.0001, +0.0001)  μ=(+0.0001, -0.0012, +0.0001)
  (the other shells' lines are left out)

On the structure relaxed in HSE06+D4, polymorph S99 (64 atoms, P1, 14.934 Å³ an atom). The gaps are between the points of a coarse k-mesh, and so are upper limits
method and order        E (eV)         gap (eV)  net moment (μB)  moments (μB)
HSE06+D4, lowest order  -245048.81137  0.0       0.33             Ni |m| 0.00 to 0.01
runs in which some moments turned over or changed size, to under a third, and which so ended in another state than they started in: that relaxation

Our DFT code, HSE06+D4, polymorph S99: the lowest order once more, with slower mixing, since none of the final hybrid runs ended in it. It is on the structure that r²SCAN+U+D4 relaxed, at 500 eV and on a 3×2×1 k-mesh
Crystal: 64 atoms, lattice volume = 1009.552 Å³
Magnetization: -0.0000 μB (368.0000 up, 368.0000 down)
Absolute magnetization: 5.3307 μB (∫|ρ↑−ρ↓|, with the PAW one-centre terms)
E sigma→0 (E₀):  -245044.982974 eV
gap on that mesh (eV): 0.000
element  moment in r²SCAN+U (μB)  in HSE06 (μB)
Ni       +0.97                    +0.83
Ni       +0.97                    +0.79
Ni       -0.97                    -0.83
Ni       -0.97                    -0.79

### Limits

An order is the lowest only among the collinear ones that were tried, and on the one state of the open shells that they started from. Any temperature is for classical spins with fitted couplings. For an open f shell that isn't half filled, those leave out the shell's large anisotropy, and the temperature is no prediction.

## Charges and bonding of In2Ni3Si3 in polymorph S99

It is one ordered structure, in space group P1.

Bader's analysis divides space at the surfaces across which the electron density has no gradient, so that each nucleus has a basin. The basins were found in the density of all electrons, rebuilt from the projector-augmented waves, with the weights of Yu and Trinkle in critic2. The smooth valence density was then added up in them, since a grid can't resolve the cusps at the nuclei.

The cell has 32 atoms, and these vectors in Å, which fix the axes x, y and z and all fractional coordinates: a₁ = (3.7557, -0.0009, -0.0123); a₂ = (-0.0175, 4.6866, -0.0137); a₃ = (-0.7562, -1.7228, 28.0652). The density is that of r²SCAN+rVV10 in VASP at 600 eV, on a 9×7×2 mesh of k-points, and is tabulated on a grid of 64×80×480 points.

```
       N       E                     dE             d eps       ncg     rms          rms(c)
DAV:   1    -0.486620329143E+03   -0.48662E+03   -0.54739E+01 45184   0.414E+02    0.713E+01
DAV:   2    -0.254210470302E+04   -0.20555E+04   -0.66569E+03 51056   0.264E+03    0.216E+02
DAV:   3    -0.295993447298E+03    0.22461E+04   -0.53716E+03 48352   0.141E+03    0.923E+01
DAV:   4    -0.299859279994E+03   -0.38658E+01   -0.13872E+03 45880   0.644E+02    0.802E+01
DAV:   5    -0.427948306191E+03   -0.12809E+03   -0.16275E+03 51200   0.616E+02    0.485E+01
DAV:   6    -0.458096018059E+03   -0.30148E+02   -0.48438E+02 53040   0.403E+02    0.469E+01
DAV:   7    -0.464003361646E+03   -0.59073E+01   -0.20572E+02 53184   0.307E+02    0.532E+01
DAV:   8    -0.457130491433E+03    0.68729E+01   -0.10924E+02 54632   0.258E+02    0.316E+01
DAV:   9    -0.448693928803E+03    0.84366E+01   -0.49668E+01 54536   0.163E+02    0.242E+01
DAV:  10    -0.445835685484E+03    0.28582E+01   -0.20412E+01 53616   0.123E+02    0.195E+01
DAV:  11    -0.442635518023E+03    0.32002E+01   -0.89937E+00 53328   0.751E+01    0.143E+01
DAV:  12    -0.441137725298E+03    0.14978E+01   -0.39456E+00 52336   0.599E+01    0.993E+00
DAV:  13    -0.440165688921E+03    0.97204E+00   -0.18221E+00 53616   0.422E+01    0.605E+00
DAV:  14    -0.439843638143E+03    0.32205E+00   -0.87618E-01 53024   0.272E+01    0.400E+00
DAV:  15    -0.439871459766E+03   -0.27822E-01   -0.39625E-01 44952   0.176E+01    0.387E+00
DAV:  16    -0.439825568504E+03    0.45891E-01   -0.51311E-01 48976   0.201E+01    0.335E+00
DAV:  17    -0.439875869006E+03   -0.50301E-01   -0.32439E-01 52000   0.180E+01    0.332E+00
DAV:  18    -0.439839230028E+03    0.36639E-01   -0.18014E-01 53512   0.924E+00    0.274E+00
DAV:  19    -0.439772104632E+03    0.67125E-01   -0.70854E-02 53384   0.693E+00    0.194E+00
DAV:  20    -0.439731367492E+03    0.40737E-01   -0.54673E-02 53464   0.724E+00    0.124E+00
DAV:  21    -0.439707825990E+03    0.23542E-01   -0.37719E-02 53880   0.600E+00    0.761E-01
DAV:  22    -0.439703375649E+03    0.44503E-02   -0.13063E-02 53064   0.287E+00    0.675E-01
DAV:  23    -0.439700729510E+03    0.26461E-02   -0.56972E-03 44152   0.193E+00    0.572E-01
DAV:  24    -0.439696836247E+03    0.38933E-02   -0.44980E-03 48000   0.173E+00    0.347E-01
DAV:  25    -0.439696553384E+03    0.28286E-03   -0.33125E-03 53128   0.163E+00    0.283E-01
DAV:  26    -0.439696303091E+03    0.25029E-03   -0.13297E-03 48120   0.778E-01    0.266E-01
DAV:  27    -0.439696353060E+03   -0.49969E-04   -0.34195E-04 41120   0.337E-01    0.270E-01
DAV:  28    -0.439695884302E+03    0.46876E-03   -0.16207E-04 25968   0.439E-01    0.229E-01
DAV:  29    -0.439694993985E+03    0.89032E-03   -0.13322E-03 42864   0.108E+00    0.133E-01
DAV:  30    -0.439694770726E+03    0.22326E-03   -0.80466E-04 33256   0.809E-01    0.101E-01
DAV:  31    -0.439694792610E+03   -0.21884E-04   -0.49812E-04 44264   0.376E-01    0.960E-02
DAV:  32    -0.439694807277E+03   -0.14668E-04   -0.69860E-05 28424   0.182E-01    0.102E-01
DAV:  33    -0.439694787208E+03    0.20069E-04   -0.24624E-05 18504   0.205E-01    0.965E-02
DAV:  34    -0.439694773803E+03    0.13406E-04   -0.14323E-05 19752   0.130E-01    0.922E-02
DAV:  35    -0.439694775141E+03   -0.13379E-05   -0.64287E-06 18624   0.674E-02
   1 F= -.43969478E+03 E0= -.43967086E+03  d E =-.478323E-01
```

This is critic2's table, with the atoms in order of atomic number. Volumes are in bohr³, each of 0.14818 Å³. The last column has the valence electrons in each basin, and the columns cp, ncp and mult, which label the sites, aren't used. Nor are Pop and Lap, the sums of the whole density and its Laplacian, which the cusps spoil.

```
* Integrated atomic properties
# Integrable properties 1 to 4
# Id   cp   ncp   Name  Z   mult     Volume            Pop             Lap          electrons
  1    1    1      Si   14  --   8.15055526E+01  1.33020750E+01 -8.29204486E-03  3.50618631E+00
  2    2    2      Si   14  --   8.14706878E+01  1.36251268E+01  1.80990854E-01  3.50518445E+00
  3    3    3      Si   14  --   8.06863004E+01  1.33353149E+01 -1.53105371E-01  3.42388925E+00
  4    4    4      Si   14  --   8.06330667E+01  1.34278993E+01  1.20895104E-01  3.42291602E+00
  5    5    5      Si   14  --   1.06283746E+02  1.39958831E+01 -3.20439296E-01  3.85076830E+00
  6    6    6      Si   14  --   1.05694684E+02  1.39285056E+01 -1.71701117E-01  3.85304919E+00
  7    7    7      Si   14  --   8.14549748E+01  1.34371399E+01 -8.93290473E-02  3.49644895E+00
  8    8    8      Si   14  --   8.14816969E+01  1.35316324E+01  8.00488638E-02  3.49679221E+00
  9    9    9      Si   14  --   8.21269472E+01  1.34111766E+01 -2.68545152E-01  3.44826079E+00
  10   10   10     Si   14  --   8.21181080E+01  1.33025767E+01 -6.09152901E-03  3.44830384E+00
  11   11   11     Si   14  --   1.00157857E+02  1.36915865E+01  6.36624167E-01  3.89378508E+00
  12   12   12     Si   14  --   1.00142136E+02  1.39898953E+01 -2.36677028E-01  3.89348318E+00
  13   13   13     Ni   28  --   7.80526967E+01  2.74754235E+01  1.80035561E-01  1.85487928E+01
  14   14   14     Ni   28  --   7.80172661E+01  2.80318174E+01  3.84230548E-01  1.85481655E+01
  15   15   15     Ni   28  --   7.69330044E+01  2.83312791E+01 -1.60721969E-01  1.85598478E+01
  16   16   16     Ni   28  --   7.63634758E+01  2.77483782E+01 -7.78854506E-02  1.83643867E+01
  17   17   17     Ni   28  --   9.00593475E+01  2.83778841E+01 -9.72555667E-02  1.85972129E+01
  18   18   18     Ni   28  --   9.01225161E+01  2.79467715E+01  2.52032229E-02  1.86000241E+01
  19   19   19     Ni   28  --   7.75205580E+01  2.77865740E+01  1.77785772E-03  1.85470888E+01
  20   20   20     Ni   28  --   7.74776133E+01  2.89608528E+01  7.14139445E-01  1.85464305E+01
  21   21   21     Ni   28  --   7.69489439E+01  2.73568216E+01 -3.28238785E-02  1.85605663E+01
  22   22   22     Ni   28  --   7.63883556E+01  2.71989627E+01  1.37031904E-01  1.83650833E+01
  23   23   23     Ni   28  --   8.97652115E+01  2.72821379E+01  1.65357565E-02  1.85408571E+01
  24   24   24     Ni   28  --   8.97429751E+01  3.06949786E+01 -9.12271792E-01  1.85398335E+01
  25   25   25     In   49  --   1.67633820E+02  5.28718014E+01  1.10886918E-01  1.28824310E+01
  26   26   26     In   49  --   1.44674548E+02  4.70430189E+01  2.03491422E-01  1.26716883E+01
  27   27   27     In   49  --   1.83718729E+02  4.75409426E+01  1.40262232E-02  1.28799250E+01
  28   28   28     In   49  --   1.78071508E+02  4.75629037E+01  6.56905066E-02  1.29102673E+01
  29   29   29     In   49  --   1.44757305E+02  4.70612644E+01 -1.83162025E-02  1.26770037E+01
  30   30   30     In   49  --   1.78073061E+02  4.72427586E+01 -1.30485349E-02  1.29104835E+01
  31   31   31     In   49  --   1.47299448E+02  4.72622777E+01  1.50211771E-01  1.27554831E+01
  32   32   32     In   49  --   1.47281568E+02  4.79356491E+01 -4.55316147E-01  1.27553677E+01
------------------------------------------------------------------------------------------------
  Sum                            3.33265771E+03  8.84691310E+02  2.57927013E-12  3.68000006E+02
```

critic2 took 5.7 s, reading the grids included, with 16 threads (Intel(R) Xeon(R) Processor).

The basins hold 368.000 of the cell's 368 valence electrons, and fill 493.85 of its 493.85 Å³. An atom's charge is the valence count that the calculation gives it, less the electrons N in its basin. Its radius is that of a sphere of the basin's volume.

| Site | Atoms | Fractional position | Valence | N | Charge (e) | Volume (Å³) | Radius (Å) |
| --- | --- | --- | --- | --- | --- | --- | --- |
| In1 | 1 | 0.473 0.449 0.502 | 13 | 12.882 | +0.118 | 24.84 | 1.81 |
| In2 | 1 | 0.147 0.966 0.553 | 13 | 12.672 | +0.328 | 21.44 | 1.72 |
| In3 | 1 | 0.979 0.448 0.003 | 13 | 12.880 | +0.120 | 27.22 | 1.87 |
| In4 | 1 | 0.700 0.895 0.938 | 13 | 12.910 | +0.090 | 26.39 | 1.85 |
| In5 | 1 | 0.810 0.932 0.453 | 13 | 12.677 | +0.323 | 21.45 | 1.72 |
| In6 | 1 | 0.258 0.001 0.068 | 13 | 12.911 | +0.089 | 26.39 | 1.85 |
| In7 | 1 | 0.721 0.544 0.106 | 13 | 12.755 | +0.245 | 21.83 | 1.73 |
| In8 | 1 | 0.237 0.352 0.899 | 13 | 12.755 | +0.245 | 21.82 | 1.73 |
| Si1 | 1 | 0.693 0.880 0.697 | 4 | 3.506 | +0.494 | 12.08 | 1.42 |
| Si2 | 1 | 0.263 0.016 0.308 | 4 | 3.505 | +0.495 | 12.07 | 1.42 |
| Si3 | 1 | 0.773 0.559 0.354 | 4 | 3.424 | +0.576 | 11.96 | 1.42 |
| Si4 | 1 | 0.184 0.337 0.651 | 4 | 3.423 | +0.577 | 11.95 | 1.42 |
| Si5 | 1 | 0.671 0.597 0.607 | 4 | 3.851 | +0.149 | 15.75 | 1.55 |
| Si6 | 1 | 0.285 0.298 0.398 | 4 | 3.853 | +0.147 | 15.66 | 1.55 |
| Si7 | 1 | 0.251 0.518 0.253 | 4 | 3.496 | +0.504 | 12.07 | 1.42 |
| Si8 | 1 | 0.706 0.377 0.753 | 4 | 3.497 | +0.503 | 12.07 | 1.42 |
| Si9 | 1 | 0.217 0.927 0.799 | 4 | 3.448 | +0.552 | 12.17 | 1.43 |
| Si10 | 1 | 0.741 0.968 0.206 | 4 | 3.448 | +0.552 | 12.17 | 1.43 |
| Si11 | 1 | 0.229 0.233 0.164 | 4 | 3.894 | +0.106 | 14.84 | 1.52 |
| Si12 | 1 | 0.728 0.662 0.842 | 4 | 3.893 | +0.107 | 14.84 | 1.52 |
| Ni1 | 1 | 0.183 0.819 0.645 | 18 | 18.549 | -0.549 | 11.57 | 1.40 |
| Ni2 | 1 | 0.773 0.077 0.360 | 18 | 18.548 | -0.548 | 11.56 | 1.40 |
| Ni3 | 1 | 0.199 0.130 0.725 | 18 | 18.560 | -0.560 | 11.40 | 1.40 |
| Ni4 | 1 | 0.199 0.630 0.725 | 18 | 18.364 | -0.364 | 11.32 | 1.39 |
| Ni5 | 1 | 0.280 0.779 0.387 | 18 | 18.597 | -0.597 | 13.35 | 1.47 |
| Ni6 | 1 | 0.676 0.117 0.618 | 18 | 18.600 | -0.600 | 13.35 | 1.47 |
| Ni7 | 1 | 0.738 0.456 0.200 | 18 | 18.547 | -0.547 | 11.49 | 1.40 |
| Ni8 | 1 | 0.220 0.439 0.805 | 18 | 18.546 | -0.546 | 11.48 | 1.40 |
| Ni9 | 1 | 0.757 0.766 0.280 | 18 | 18.561 | -0.561 | 11.40 | 1.40 |
| Ni10 | 1 | 0.758 0.266 0.280 | 18 | 18.365 | -0.365 | 11.32 | 1.39 |
| Ni11 | 1 | 0.726 0.143 0.834 | 18 | 18.541 | -0.541 | 13.30 | 1.47 |
| Ni12 | 1 | 0.233 0.752 0.171 | 18 | 18.540 | -0.540 | 13.30 | 1.47 |

For an error bar the charges were found again in r²SCAN with lighter settings: 500 eV, a 6×5×1 mesh, a grid of 54×72×400 points and no rVV10.

```
* Integrated atomic properties
# Integrable properties 1 to 4
# Id   cp   ncp   Name  Z   mult     Volume            Pop             Lap          electrons
  1    1    1      Si   14  --   8.19155254E+01  1.33425056E+01  9.27623773E-02  3.53566146E+00
  2    2    2      Si   14  --   8.18900556E+01  1.37639832E+01  5.99314748E-02  3.53457497E+00
  3    3    3      Si   14  --   8.19125111E+01  1.32247461E+01  6.86239703E-01  3.47769246E+00
  4    4    4      Si   14  --   8.18575467E+01  1.33458128E+01  1.40432733E+00  3.47677700E+00
  5    5    5      Si   14  --   1.07192932E+02  1.39521251E+01  1.19020526E-01  3.88828029E+00
  6    6    6      Si   14  --   1.06595167E+02  1.35227850E+01  9.77143592E-01  3.89062448E+00
  7    7    7      Si   14  --   8.18090086E+01  1.33501820E+01  5.54108723E-02  3.52292634E+00
  8    8    8      Si   14  --   8.18090248E+01  1.42873241E+01  3.00509039E-01  3.52294218E+00
  9    9    9      Si   14  --   8.33014512E+01  1.32979593E+01  1.04342338E+00  3.49977575E+00
  10   10   10     Si   14  --   8.33096883E+01  1.33434447E+01  1.12320941E+00  3.49993600E+00
  11   11   11     Si   14  --   1.01078743E+02  1.36316755E+01 -1.08585119E+00  3.93286608E+00
  12   12   12     Si   14  --   1.01038908E+02  1.36719812E+01 -3.85918384E-01  3.93182791E+00
  13   13   13     Ni   28  --   7.72344097E+01  3.71647635E+01 -2.47333607E+00  1.85074145E+01
  14   14   14     Ni   28  --   7.72014384E+01  2.78125280E+01  1.11908303E+00  1.85071281E+01
  15   15   15     Ni   28  --   7.63568325E+01  2.85997512E+01  1.05107254E-01  1.85280136E+01
  16   16   16     Ni   28  --   7.58741323E+01  2.78465445E+01 -7.25182410E-01  1.83349281E+01
  17   17   17     Ni   28  --   8.95468631E+01  3.07422353E+01 -6.09249867E-01  1.85652056E+01
  18   18   18     Ni   28  --   8.95813457E+01  2.71343696E+01  1.23383169E-02  1.85673863E+01
  19   19   19     Ni   28  --   7.66895001E+01  3.01898659E+01  1.43347311E+00  1.85056202E+01
  20   20   20     Ni   28  --   7.66878545E+01  2.89151894E+01  5.27018707E-01  1.85056706E+01
  21   21   21     Ni   28  --   7.63502596E+01  3.35297196E+01  5.21794435E-01  1.85281387E+01
  22   22   22     Ni   28  --   7.58671018E+01  3.73134941E+01 -3.60257796E+00  1.83350564E+01
  23   23   23     Ni   28  --   8.92847923E+01  2.74827008E+01  9.35555600E-02  1.85118363E+01
  24   24   24     Ni   28  --   8.92643378E+01  2.71548102E+01  4.41370761E-01  1.85111159E+01
  25   25   25     In   49  --   1.67714718E+02  4.71167829E+01  8.60644917E-02  1.28783116E+01
  26   26   26     In   49  --   1.43998251E+02  4.75826749E+01  4.55260161E-01  1.26578459E+01
  27   27   27     In   49  --   1.82920092E+02  5.07236083E+01  9.18170137E-02  1.28684170E+01
  28   28   28     In   49  --   1.78578061E+02  4.77040600E+01 -3.16266553E-01  1.29191341E+01
  29   29   29     In   49  --   1.44073142E+02  5.02224254E+01 -1.23874583E+00  1.26629811E+01
  30   30   30     In   49  --   1.78576440E+02  7.61839813E+01  1.37130043E+00  1.29191702E+01
  31   31   31     In   49  --   1.46584742E+02  4.76253817E+01 -1.00111920E+00  1.27363444E+01
  32   32   32     In   49  --   1.46562831E+02  4.71635529E+01 -6.81913509E-01  1.27364148E+01
------------------------------------------------------------------------------------------------
  Sum                            3.33265771E+03  9.40942964E+02 -3.89260846E-11  3.68000018E+02
```

critic2 took 5.7 s, reading the grids included, with 16 threads (AMD EPYC).

The error bar is the size of the change in each element's mean. It covers the settings, but neither the functional nor the choice of how to divide space.

| Element | First run (e) | Lighter settings (e) | ± |
| --- | --- | --- | --- |
| In | +0.195 | +0.203 | 0.008 |
| Si | +0.397 | +0.357 | 0.040 |
| Ni | -0.527 | -0.492 | 0.034 |

Hirshfeld's rule divides space otherwise. It shares the density at each point among the atoms in proportion to their free, neutral densities, and usually gives smaller charges. Here it was applied to the smooth valence density of the first run.

```
* Integrated atomic properties
# Integrable properties 1 to 4
# Id   cp   ncp   Name  Z   mult     Volume            Pop             Lap          electrons
  1    1    1      Si   14  --   8.53899196E+01  1.36320346E+01  2.02537567E+00  3.90564564E+00
  2    2    2      Si   14  --   8.53787640E+01  1.39562570E+01  2.02347808E+00  3.90579084E+00
  3    3    3      Si   14  --   8.82017277E+01  1.37850357E+01  1.97937226E+00  3.93976084E+00
  4    4    4      Si   14  --   8.81874172E+01  1.38787976E+01  1.98000059E+00  3.93995610E+00
  5    5    5      Si   14  --   1.03568878E+02  1.40895861E+01  1.37290025E+00  3.98778904E+00
  6    6    6      Si   14  --   1.03066404E+02  1.40209964E+01  1.38607665E+00  3.98897009E+00
  7    7    7      Si   14  --   8.55336971E+01  1.37734927E+01  2.00905017E+00  3.90155802E+00
  8    8    8      Si   14  --   8.55381962E+01  1.38669462E+01  2.02318668E+00  3.90096612E+00
  9    9    9      Si   14  --   8.88746640E+01  1.38303759E+01  1.94765809E+00  3.93256587E+00
  10   10   10     Si   14  --   8.88759016E+01  1.37222023E+01  1.95798126E+00  3.93297630E+00
  11   11   11     Si   14  --   9.78901283E+01  1.37596371E+01  1.49128051E+00  4.00635064E+00
  12   12   12     Si   14  --   9.78735333E+01  1.40580076E+01  1.47875124E+00  4.00619257E+00
  13   13   13     Ni   28  --   7.37202917E+01  2.70938394E+01 -1.83250501E+00  1.81003914E+01
  14   14   14     Ni   28  --   7.36980342E+01  2.76507951E+01 -1.85025398E+00  1.81003747E+01
  15   15   15     Ni   28  --   7.18966455E+01  2.79251838E+01 -2.00792369E+00  1.80847605E+01
  16   16   16     Ni   28  --   7.39945044E+01  2.75318397E+01 -1.74946736E+00  1.80887790E+01
  17   17   17     Ni   28  --   8.34341965E+01  2.79856598E+01 -1.71106651E+00  1.81415274E+01
  18   18   18     Ni   28  --   8.34416404E+01  2.75515355E+01 -1.70353242E+00  1.81414070E+01
  19   19   19     Ni   28  --   7.33920456E+01  2.74063029E+01 -1.84542861E+00  1.80994191E+01
  20   20   20     Ni   28  --   7.33873937E+01  2.85823548E+01 -1.89626745E+00  1.81002935E+01
  21   21   21     Ni   28  --   7.18925375E+01  2.69497563E+01 -1.98187915E+00  1.80845679E+01
  22   22   22     Ni   28  --   7.39879175E+01  2.69809913E+01 -1.74272086E+00  1.80880598E+01
  23   23   23     Ni   28  --   8.40274390E+01  2.69396779E+01 -1.65067859E+00  1.81368184E+01
  24   24   24     Ni   28  --   8.40265581E+01  3.03536125E+01 -1.74130604E+00  1.81368087E+01
  25   25   25     In   49  --   1.68774779E+02  5.29280640E+01 -7.45892366E-02  1.29390256E+01
  26   26   26     In   49  --   1.50082017E+02  4.72271723E+01  6.83295167E-02  1.28707904E+01
  27   27   27     In   49  --   1.89063642E+02  4.76267926E+01  5.20276528E-02  1.29657404E+01
  28   28   28     In   49  --   1.77916736E+02  4.76104502E+01 -5.31113883E-02  1.29591251E+01
  29   29   29     In   49  --   1.49891841E+02  4.72410549E+01  6.87548830E-02  1.28716104E+01
  30   30   30     In   49  --   1.77917839E+02  4.72902576E+01 -5.12984269E-02  1.29592760E+01
  31   31   31     In   49  --   1.49873363E+02  4.73846282E+01  2.05078541E-02  1.28914114E+01
  32   32   32     In   49  --   1.49859055E+02  4.80579719E+01  7.29735773E-03  1.28912977E+01
------------------------------------------------------------------------------------------------
  Sum                            3.33265771E+03  8.84691310E+02  8.00027232E-11  3.68000006E+02
```

critic2 took 23.5 s, reading the grids included, with 16 threads (Intel(R) Xeon(R) Processor).

| Element | Valence | Mean N | Hirshfeld charge (e) | Bader charge (e) |
| --- | --- | --- | --- | --- |
| In | 13 | 12.919 | +0.081 | +0.195 |
| Si | 4 | 3.946 | +0.054 | +0.397 |
| Ni | 18 | 18.109 | -0.109 | -0.527 |

The nominal charges are oxidation states that were assumed with the composition, and not calculated, so they need not be this structure's. Against them the mean Bader charges are In +0.19 for +3 (6%), Si +0.40 for -4 (the opposite sign) and Ni -0.53 for +2 (the opposite sign).

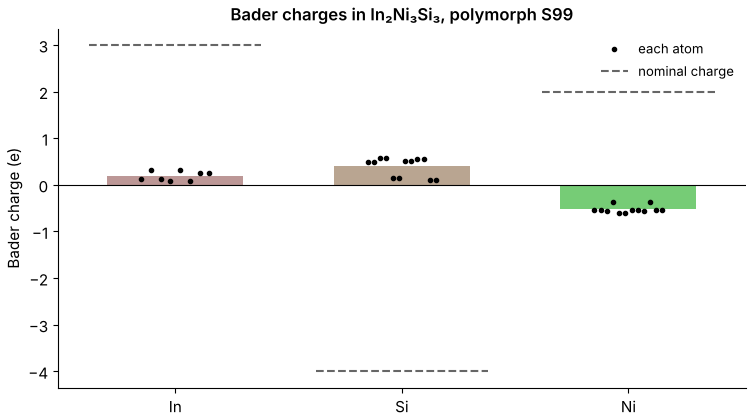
The Bader charge of each atom (dots) and each element's mean (bars), with the assumed nominal charges (dashed).

Neighbours are pairs with no third atom in the sphere that they span, and within 1.2 times either atom's nearest distance, with each distance scaled by the two covalent radii. A contact with under a fifth of the density of the densest one between the same elements is left out, as is one whose line dips twice. Along each pair's straight line the density of all electrons was interpolated, and its least value found. That lies close to the bond critical point of an unbent bond. It is low where closed shells touch, and higher where electrons are shared. Its place divides the distance into two radii.

| Pair | Distance (Å) | In the cell | Least density (e/Å³) | First radius (Å) | Second radius (Å) |
| --- | --- | --- | --- | --- | --- |
| Si4–Ni1 | 2.279 | 1 | 0.501 | 1.05 | 1.23 |
| Si3–Ni2 | 2.280 | 1 | 0.501 | 1.05 | 1.23 |
| Si11–Ni12 | 2.280 | 1 | 0.509 | 1.09 | 1.19 |
| Si12–Ni11 | 2.280 | 1 | 0.509 | 1.09 | 1.19 |
| Si6–Ni5 | 2.296 | 1 | 0.500 | 1.10 | 1.19 |
| Si5–Ni6 | 2.297 | 1 | 0.500 | 1.10 | 1.19 |
| Si9–Ni8 | 2.303 | 1 | 0.485 | 1.06 | 1.24 |
| Si10–Ni7 | 2.303 | 1 | 0.485 | 1.06 | 1.24 |
| Si3–Ni5 | 2.304 | 1 | 0.496 | 1.06 | 1.24 |
| Si4–Ni6 | 2.304 | 1 | 0.496 | 1.06 | 1.24 |
| Si3–Ni5 | 2.311 | 1 | 0.492 | 1.06 | 1.25 |
| Si4–Ni6 | 2.311 | 1 | 0.492 | 1.06 | 1.25 |
| Si7–Ni9 | 2.313 | 1 | 0.475 | 1.11 | 1.20 |
| Si8–Ni3 | 2.313 | 1 | 0.474 | 1.11 | 1.20 |
| Si8–Ni3 | 2.317 | 1 | 0.471 | 1.11 | 1.20 |
| Si2–Ni9 | 2.318 | 1 | 0.470 | 1.11 | 1.21 |
| Si1–Ni3 | 2.319 | 1 | 0.470 | 1.11 | 1.21 |
| Si7–Ni9 | 2.319 | 1 | 0.471 | 1.11 | 1.21 |
| Si10–Ni12 | 2.320 | 1 | 0.485 | 1.09 | 1.23 |
| Si9–Ni11 | 2.321 | 1 | 0.485 | 1.09 | 1.23 |
| Si1–Ni3 | 2.326 | 1 | 0.465 | 1.12 | 1.21 |
| Si2–Ni9 | 2.326 | 1 | 0.465 | 1.12 | 1.21 |
| Si9–Ni11 | 2.326 | 1 | 0.481 | 1.09 | 1.23 |
| Si10–Ni12 | 2.326 | 1 | 0.481 | 1.09 | 1.23 |
| Si9–Ni3 | 2.340 | 1 | 0.453 | 1.12 | 1.22 |
| Si10–Ni9 | 2.340 | 1 | 0.453 | 1.12 | 1.22 |
| Si3–Ni9 | 2.344 | 1 | 0.447 | 1.13 | 1.22 |
| Si4–Ni3 | 2.344 | 1 | 0.447 | 1.13 | 1.22 |
| Si12–Ni8 | 2.352 | 1 | 0.457 | 1.13 | 1.22 |
| Si11–Ni7 | 2.353 | 1 | 0.456 | 1.13 | 1.22 |
| Si12–Ni8 | 2.360 | 1 | 0.450 | 1.13 | 1.23 |
| Si11–Ni7 | 2.361 | 1 | 0.450 | 1.13 | 1.23 |
| Si5–Ni1 | 2.366 | 1 | 0.449 | 1.14 | 1.23 |
| Si6–Ni2 | 2.366 | 1 | 0.449 | 1.14 | 1.23 |
| Si8–Ni4 | 2.368 | 1 | 0.442 | 1.16 | 1.21 |
| Si7–Ni10 | 2.370 | 1 | 0.441 | 1.16 | 1.21 |
| Si2–Ni10 | 2.371 | 1 | 0.439 | 1.16 | 1.21 |
| Si1–Ni4 | 2.372 | 1 | 0.439 | 1.16 | 1.21 |
| Si1–Ni4 | 2.374 | 1 | 0.438 | 1.16 | 1.21 |
| Si2–Ni10 | 2.374 | 1 | 0.438 | 1.16 | 1.21 |
| Si6–Ni2 | 2.377 | 1 | 0.438 | 1.14 | 1.24 |
| Si5–Ni1 | 2.378 | 1 | 0.438 | 1.14 | 1.24 |
| Si2–Ni2 | 2.381 | 1 | 0.422 | 1.14 | 1.24 |
| Si1–Ni1 | 2.382 | 1 | 0.422 | 1.14 | 1.24 |
| Si7–Ni10 | 2.383 | 1 | 0.432 | 1.17 | 1.22 |
| Si8–Ni8 | 2.383 | 1 | 0.422 | 1.14 | 1.24 |
| Si8–Ni4 | 2.384 | 1 | 0.431 | 1.17 | 1.22 |
| Si7–Ni7 | 2.385 | 1 | 0.420 | 1.14 | 1.24 |
| Si7–Ni7 | 2.391 | 1 | 0.417 | 1.15 | 1.24 |
| Si1–Ni1 | 2.392 | 1 | 0.416 | 1.15 | 1.24 |
| Si2–Ni2 | 2.393 | 1 | 0.415 | 1.15 | 1.24 |
| Si8–Ni8 | 2.394 | 1 | 0.415 | 1.15 | 1.24 |
| Si9–Ni8 | 2.395 | 1 | 0.403 | 1.17 | 1.22 |
| Si10–Ni7 | 2.395 | 1 | 0.404 | 1.17 | 1.22 |
| Si4–Ni4 | 2.415 | 1 | 0.419 | 1.18 | 1.23 |
| Si3–Ni10 | 2.416 | 1 | 0.419 | 1.18 | 1.23 |
| Si3–Ni2 | 2.420 | 1 | 0.390 | 1.21 | 1.21 |
| Si4–Ni1 | 2.421 | 1 | 0.390 | 1.21 | 1.21 |
| Si9–Ni4 | 2.424 | 1 | 0.415 | 1.19 | 1.24 |
| Si10–Ni10 | 2.425 | 1 | 0.415 | 1.19 | 1.24 |
| Si11–Ni12 | 2.426 | 1 | 0.392 | 1.21 | 1.21 |
| Si12–Ni11 | 2.426 | 1 | 0.392 | 1.21 | 1.21 |
| Si6–Ni5 | 2.434 | 1 | 0.388 | 1.22 | 1.22 |
| Si5–Ni6 | 2.435 | 1 | 0.388 | 1.22 | 1.22 |
| Si1–Ni6 | 2.544 | 1 | 0.329 | 1.25 | 1.30 |
| Si2–Ni5 | 2.545 | 1 | 0.329 | 1.22 | 1.32 |
| Si7–Ni12 | 2.599 | 1 | 0.305 | 1.27 | 1.33 |
| Si8–Ni11 | 2.600 | 1 | 0.305 | 1.27 | 1.33 |
| Si10–Si11 | 2.582 | 1 | 0.379 | 1.29 | 1.29 |
| Si12–Si9 | 2.582 | 1 | 0.379 | 1.29 | 1.29 |
| Si3–Si6 | 2.595 | 1 | 0.374 | 1.30 | 1.30 |
| Si4–Si5 | 2.595 | 1 | 0.373 | 1.30 | 1.30 |
| Si10–Si11 | 2.597 | 1 | 0.372 | 1.30 | 1.30 |
| Si12–Si9 | 2.597 | 1 | 0.372 | 1.30 | 1.30 |
| Ni3–Ni4 | 2.342 | 1 | 0.423 | 1.17 | 1.17 |
| Ni10–Ni9 | 2.342 | 1 | 0.423 | 1.17 | 1.17 |
| Ni3–Ni4 | 2.345 | 1 | 0.421 | 1.17 | 1.17 |
| Ni10–Ni9 | 2.345 | 1 | 0.422 | 1.17 | 1.17 |
| Ni4–Ni8 | 2.464 | 1 | 0.350 | 1.23 | 1.23 |
| Ni10–Ni7 | 2.464 | 1 | 0.350 | 1.23 | 1.23 |
| Ni1–Ni4 | 2.470 | 1 | 0.348 | 1.24 | 1.24 |
| Ni10–Ni2 | 2.470 | 1 | 0.349 | 1.24 | 1.24 |
| Ni2–Ni5 | 2.479 | 1 | 0.345 | 1.24 | 1.24 |
| Ni1–Ni6 | 2.480 | 1 | 0.344 | 1.24 | 1.24 |
| Ni1–Ni6 | 2.491 | 1 | 0.339 | 1.25 | 1.25 |
| Ni2–Ni5 | 2.491 | 1 | 0.339 | 1.25 | 1.25 |
| Ni11–Ni8 | 2.504 | 1 | 0.333 | 1.25 | 1.25 |
| Ni12–Ni7 | 2.504 | 1 | 0.334 | 1.25 | 1.25 |
| Ni11–Ni8 | 2.505 | 1 | 0.333 | 1.25 | 1.25 |
| Ni12–Ni7 | 2.505 | 1 | 0.333 | 1.25 | 1.25 |
| Ni3–Ni8 | 2.592 | 1 | 0.303 | 1.30 | 1.30 |
| Ni7–Ni9 | 2.593 | 1 | 0.303 | 1.30 | 1.30 |
| Ni1–Ni3 | 2.597 | 1 | 0.300 | 1.30 | 1.30 |
| Ni2–Ni9 | 2.597 | 1 | 0.300 | 1.30 | 1.30 |
| In2–Ni6 | 2.659 | 1 | 0.286 | 1.36 | 1.30 |
| In5–Ni5 | 2.663 | 1 | 0.284 | 1.36 | 1.30 |
| In8–Ni8 | 2.714 | 1 | 0.266 | 1.38 | 1.33 |
| In7–Ni7 | 2.715 | 1 | 0.266 | 1.38 | 1.33 |
| In2–Ni6 | 2.732 | 1 | 0.252 | 1.39 | 1.34 |
| In2–Ni1 | 2.733 | 1 | 0.256 | 1.39 | 1.34 |
| In5–Ni2 | 2.734 | 1 | 0.256 | 1.39 | 1.34 |
| In5–Ni5 | 2.738 | 1 | 0.250 | 1.40 | 1.34 |
| In7–Ni12 | 2.749 | 1 | 0.247 | 1.40 | 1.35 |
| In8–Ni11 | 2.749 | 1 | 0.247 | 1.40 | 1.35 |
| In7–Ni12 | 2.771 | 1 | 0.238 | 1.41 | 1.36 |
| In8–Ni11 | 2.772 | 1 | 0.238 | 1.41 | 1.36 |
| In4–Ni11 | 3.208 | 1 | 0.150 | 1.64 | 1.57 |
| In6–Ni12 | 3.209 | 1 | 0.150 | 1.64 | 1.57 |
| In6–Si11 | 2.847 | 1 | 0.264 | 1.42 | 1.42 |
| In4–Si12 | 2.848 | 1 | 0.264 | 1.42 | 1.42 |
| In7–Si11 | 2.919 | 1 | 0.234 | 1.46 | 1.46 |
| In8–Si12 | 2.919 | 1 | 0.234 | 1.46 | 1.46 |
| In7–Si11 | 2.934 | 1 | 0.227 | 1.47 | 1.47 |
| In8–Si12 | 2.934 | 1 | 0.227 | 1.47 | 1.47 |
| In5–Si6 | 2.990 | 1 | 0.217 | 1.47 | 1.52 |
| In2–Si5 | 2.995 | 1 | 0.216 | 1.47 | 1.53 |
| In1–Si6 | 3.019 | 1 | 0.207 | 1.51 | 1.51 |
| In1–Si5 | 3.050 | 1 | 0.198 | 1.52 | 1.52 |
| In4–In8 | 2.998 | 1 | 0.216 | 1.50 | 1.50 |
| In6–In7 | 2.999 | 1 | 0.216 | 1.50 | 1.50 |
| In1–In2 | 3.013 | 1 | 0.215 | 1.51 | 1.51 |
| In1–In5 | 3.019 | 1 | 0.213 | 1.51 | 1.51 |
| In1–In2 | 3.022 | 1 | 0.211 | 1.51 | 1.51 |
| In1–In5 | 3.024 | 1 | 0.210 | 1.51 | 1.51 |
| In3–In4 | 3.037 | 1 | 0.213 | 1.52 | 1.52 |
| In3–In6 | 3.037 | 1 | 0.213 | 1.52 | 1.52 |
| In2–In5 | 3.042 | 1 | 0.206 | 1.52 | 1.52 |
| In3–In8 | 3.096 | 1 | 0.186 | 1.55 | 1.55 |
| In3–In7 | 3.096 | 1 | 0.186 | 1.55 | 1.55 |
| In6–In7 | 3.185 | 1 | 0.166 | 1.59 | 1.59 |
| In4–In8 | 3.186 | 1 | 0.166 | 1.59 | 1.59 |
| In4–In8 | 3.195 | 1 | 0.158 | 1.57 | 1.63 |
| In6–In7 | 3.195 | 1 | 0.158 | 1.57 | 1.63 |
| In3–In6 | 3.228 | 1 | 0.158 | 1.61 | 1.61 |
| In3–In4 | 3.230 | 1 | 0.158 | 1.61 | 1.61 |
| In4–In8 | 3.392 | 1 | 0.126 | 1.70 | 1.70 |
| In6–In7 | 3.392 | 1 | 0.126 | 1.70 | 1.70 |

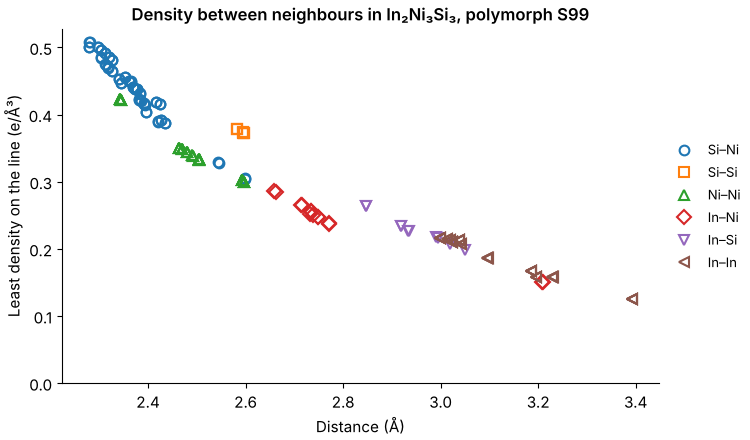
The least electron density on the straight line between each pair of neighbours, against their distance.

This is the density in e/Å³ along the densest contact of each pair of elements, against the share of the way from the first atom to the second.

| Share | Si–Ni, 2.28 Å | Si–Si, 2.58 Å | Ni–Ni, 2.34 Å | In–Ni, 2.66 Å | In–Si, 2.85 Å | In–In, 3.00 Å |
| --- | --- | --- | --- | --- | --- | --- |
| 0.15 | 11.9 | 6.98 | 24.8 | 20.6 | 18.2 | 16.3 |
| 0.20 | 3.19 | 1.66 | 10.3 | 10 | 7.78 | 6.3 |
| 0.25 | 1.09 | 0.651 | 4.01 | 3.98 | 2.86 | 2.22 |
| 0.30 | 0.643 | 0.475 | 1.72 | 1.62 | 1.14 | 0.891 |
| 0.35 | 0.553 | 0.43 | 0.884 | 0.764 | 0.559 | 0.45 |
| 0.40 | 0.526 | 0.402 | 0.572 | 0.446 | 0.352 | 0.29 |
| 0.45 | 0.511 | 0.385 | 0.454 | 0.327 | 0.28 | 0.23 |
| 0.50 | 0.512 | 0.379 | 0.423 | 0.288 | 0.264 | 0.216 |
| 0.55 | 0.552 | 0.386 | 0.453 | 0.296 | 0.278 | 0.234 |
| 0.60 | 0.684 | 0.406 | 0.57 | 0.355 | 0.313 | 0.298 |
| 0.65 | 1.04 | 0.435 | 0.883 | 0.519 | 0.361 | 0.459 |
| 0.70 | 1.97 | 0.481 | 1.71 | 0.958 | 0.42 | 0.899 |
| 0.75 | 4.53 | 0.656 | 4 | 2.23 | 0.519 | 2.22 |
| 0.80 | 11.3 | 1.66 | 10.3 | 6.17 | 1.03 | 6.29 |
| 0.85 | 26.2 | 6.98 | 24.7 | 17.7 | 4.38 | 16.2 |

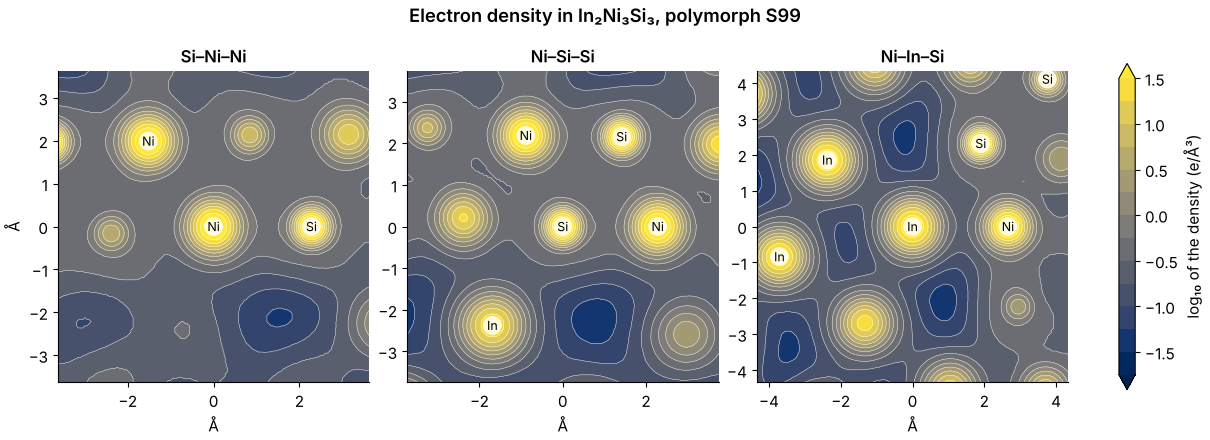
The density of all electrons in planes through Si–Ni–Ni, Ni–Si–Si and Ni–In–Si, with contours a quarter of a decade apart. Atoms within 0.35 Å of a plane are labelled.

The electron localisation function, ELF, is near 1 where electrons pair, 0.5 in a uniform gas, and near 0 between closed shells. It was found from the smooth valence orbitals on a grid of 24×28×180 points, so it is only qualitative near a nucleus, and means nothing inside the cores. These are its values along the same lines.

| Share | Si–Ni | Si–Si | Ni–Ni | In–Ni | In–Si | In–In |
| --- | --- | --- | --- | --- | --- | --- |
| 0.25 | 0.60 | 0.53 | 0.36 | 0.16 | 0.19 | 0.23 |
| 0.30 | 0.71 | 0.64 | 0.25 | 0.24 | 0.25 | 0.27 |
| 0.35 | 0.76 | 0.69 | 0.19 | 0.25 | 0.23 | 0.24 |
| 0.40 | 0.74 | 0.71 | 0.18 | 0.22 | 0.22 | 0.26 |
| 0.45 | 0.67 | 0.70 | 0.23 | 0.24 | 0.33 | 0.34 |
| 0.50 | 0.52 | 0.69 | 0.26 | 0.28 | 0.50 | 0.39 |
| 0.55 | 0.33 | 0.70 | 0.23 | 0.26 | 0.66 | 0.36 |
| 0.60 | 0.22 | 0.71 | 0.18 | 0.21 | 0.76 | 0.28 |
| 0.65 | 0.21 | 0.70 | 0.18 | 0.18 | 0.81 | 0.26 |
| 0.70 | 0.27 | 0.65 | 0.25 | 0.21 | 0.81 | 0.28 |
| 0.75 | 0.38 | 0.54 | 0.36 | 0.30 | 0.74 | 0.23 |

| Pair | Mean ELF where the density is least |
| --- | --- |
| Si–Ni | 0.55 |
| Si–Si | 0.69 |
| Ni–Ni | 0.25 |
| In–Ni | 0.26 |
| In–Si | 0.43 |
| In–In | 0.37 |

Only the outer shell of Si counts in this ELF, which raises it beside that element even where a bond is ionic. A high value there doesn't show covalent bonding.

Its maxima above 0.6 that lie over 0.45 Å from every nucleus mark bonding pairs, lone pairs, or the closed outer shell of an anion or a cation. One this close to a heavy atom can lie inside its core. In a void with almost no density the function is unreliable. Those over 0.5 Å beyond the nearest atom's covalent radius aren't listed. This is the highest beside each site.

| Nearest site | ELF | Fractional position | Distance (Å) | Next nearest | Its distance (Å) |
| --- | --- | --- | --- | --- | --- |
| Si5 | 0.82 | 0.667 0.571 0.572 | 0.97 | In1 | 2.12 |
| Si6 | 0.82 | 0.292 0.321 0.433 | 0.98 | In1 | 2.08 |
| Si12 | 0.81 | 0.750 0.750 0.872 | 0.93 | In4 | 1.93 |
| Si11 | 0.81 | 0.208 0.143 0.133 | 0.93 | In6 | 1.94 |
| Si9 | 0.79 | 0.208 0.893 0.767 | 0.91 | Ni4 | 1.64 |
| Si10 | 0.79 | 0.750 0.000 0.239 | 0.92 | Ni10 | 1.65 |
| Si3 | 0.78 | 0.750 0.536 0.322 | 0.89 | Ni9 | 1.65 |
| Si4 | 0.78 | 0.208 0.357 0.683 | 0.90 | Ni3 | 1.64 |
| Si8 | 0.74 | 0.875 0.464 0.739 | 0.87 | Ni4 | 1.51 |
| Si7 | 0.74 | 0.083 0.429 0.267 | 0.87 | Ni10 | 1.51 |
| Si1 | 0.73 | 0.542 0.786 0.711 | 0.84 | Ni4 | 1.55 |
| Si2 | 0.73 | 0.417 0.107 0.294 | 0.83 | Ni10 | 1.56 |

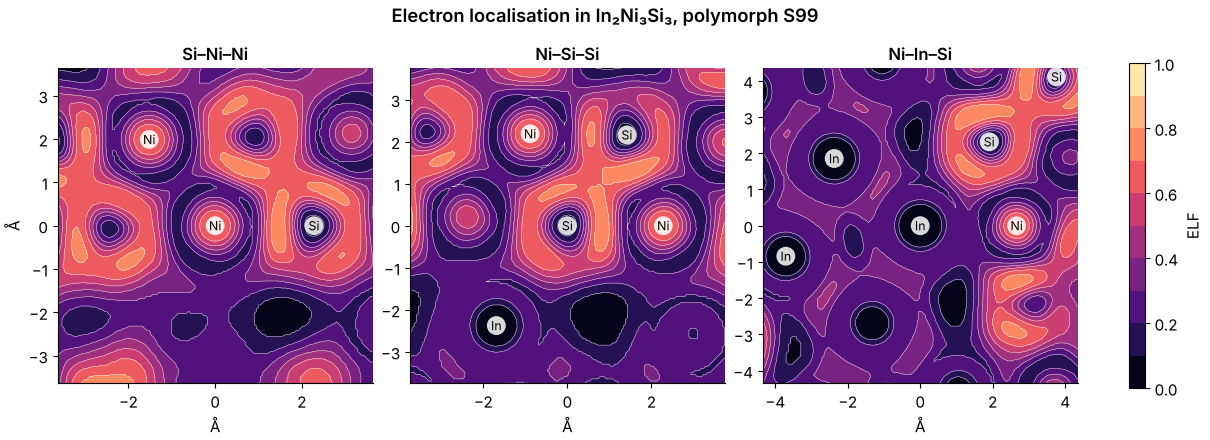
The electron localisation function of the valence electrons in planes through Si–Ni–Ni, Ni–Si–Si and Ni–In–Si. Atoms within 0.35 Å of a plane are labelled, and values inside their cores mean nothing. Any specks or ragged edges where the density is low are numerical noise.

VASP averages an electron's electrostatic energy in the smooth density over a small sphere round each nucleus. Between atoms of one element, a lower energy tends to bind the core electrons more tightly. It isn't a core level, which also feels exchange and correlation, and the true shape of the atom's own shells inside its sphere. So calculated core levels can split by more or less. These are VASP's values in eV, with the atoms in order of atomic number.

```
 average (electrostatic) potential at core
       1 -84.9623       2 -84.9652       3 -84.8084       4 -84.8081       5 -84.8494
       6 -84.8503       7 -85.0059       8 -85.0042       9 -84.8391      10 -84.8414
      11 -84.8684      12 -84.8661      13 -85.9890      14 -85.9894      15 -85.9788
      16 -85.7953      17 -85.7268      18 -85.7317      19 -86.0262      20 -86.0290
      21 -85.9780      22 -85.7952      23 -85.7000      24 -85.6996      25 -76.2585
      26 -76.2858      27 -76.3219      28 -76.2414      29 -76.2816      30 -76.2377
      31 -76.3174      32 -76.3233
```

| Site | Energy at the core (eV) | Below the element's mean (eV) | Madelung potential of the Bader charges (V) | Of the nominal charges (V) |
| --- | --- | --- | --- | --- |
| In1 | -76.258 | -0.02 | +2.05 | -46.05 |
| In2 | -76.286 | 0.00 | -1.35 | -57.63 |
| In3 | -76.322 | +0.04 | +4.77 | +172.15 |
| In4 | -76.241 | -0.04 | +3.64 | +138.81 |
| In5 | -76.282 | 0.00 | -1.33 | -57.38 |
| In6 | -76.238 | -0.05 | +3.63 | +138.83 |
| In7 | -76.317 | +0.03 | +0.04 | +95.62 |
| In8 | -76.323 | +0.04 | +0.05 | +95.60 |
| Si1 | -84.962 | +0.07 | -8.63 | -69.92 |
| Si2 | -84.965 | +0.08 | -8.68 | -69.80 |
| Si3 | -84.808 | -0.08 | -8.66 | -65.70 |
| Si4 | -84.808 | -0.08 | -8.62 | -65.84 |
| Si5 | -84.849 | -0.04 | -2.84 | -44.19 |
| Si6 | -84.850 | -0.04 | -2.87 | -44.01 |
| Si7 | -85.006 | +0.12 | -8.66 | -45.83 |
| Si8 | -85.004 | +0.12 | -8.62 | -45.91 |
| Si9 | -84.839 | -0.05 | -8.28 | -1.20 |
| Si10 | -84.841 | -0.05 | -8.31 | -1.14 |
| Si11 | -84.868 | -0.02 | -2.40 | +58.04 |
| Si12 | -84.866 | -0.02 | -2.38 | +57.98 |
| Ni1 | -85.989 | +0.12 | +2.16 | -121.08 |
| Ni2 | -85.989 | +0.12 | +2.10 | -120.92 |
| Ni3 | -85.979 | +0.11 | +1.96 | -122.36 |
| Ni4 | -85.795 | -0.07 | +0.13 | -121.59 |
| Ni5 | -85.727 | -0.14 | +3.65 | -104.58 |
| Ni6 | -85.732 | -0.14 | +3.73 | -104.78 |
| Ni7 | -86.026 | +0.16 | +2.19 | -51.17 |
| Ni8 | -86.029 | +0.16 | +2.21 | -51.21 |
| Ni9 | -85.978 | +0.11 | +1.93 | -122.27 |
| Ni10 | -85.795 | -0.07 | +0.10 | -121.48 |
| Ni11 | -85.700 | -0.17 | +3.36 | -7.34 |
| Ni12 | -85.700 | -0.17 | +3.33 | -7.29 |

The Madelung potentials are Ewald sums over point charges at the other nuclei. A higher one binds electrons more tightly, but it leaves out the atom's own charge and the shapes of its neighbours, so it need not follow small shifts. Their energy, E = ½ Σ qV, is -0.81 eV per atom with the Bader charges and 10.59 with the nominal ones.

## Optical properties of In2Ni3Si3 in polymorph S99

It is one ordered structure, in space group P1.

#### Set-up

The cell has 32 atoms, and these vectors in Å, which fix the axes x, y and z and all fractional coordinates: a₁ = (3.7557, -0.0009, -0.0123); a₂ = (-0.0175, 4.6866, -0.0137); a₃ = (-0.7562, -1.7228, 28.0652). The ground state is that of r²SCAN+rVV10 in VASP, at 600 eV on a 9×7×2 mesh, with 368 valence electrons.

```
       N       E                     dE             d eps       ncg     rms          rms(c)
DAV:   1    -0.486645561298E+03   -0.48665E+03   -0.54755E+01 45176   0.414E+02    0.714E+01
DAV:   2    -0.254423883799E+04   -0.20576E+04   -0.66655E+03 51104   0.264E+03    0.216E+02
DAV:   3    -0.294209313946E+03    0.22500E+04   -0.53751E+03 48432   0.141E+03    0.915E+01
DAV:   4    -0.299091692681E+03   -0.48824E+01   -0.14043E+03 46200   0.649E+02    0.807E+01
DAV:   5    -0.429749318822E+03   -0.13066E+03   -0.16422E+03 51960   0.616E+02    0.488E+01
DAV:   6    -0.458173860369E+03   -0.28425E+02   -0.47513E+02 53040   0.405E+02    0.475E+01
DAV:   7    -0.464595187386E+03   -0.64213E+01   -0.20958E+02 53328   0.299E+02    0.540E+01
DAV:   8    -0.457003160522E+03    0.75920E+01   -0.10497E+02 54576   0.256E+02    0.320E+01
DAV:   9    -0.448867074258E+03    0.81361E+01   -0.48163E+01 53864   0.159E+02    0.242E+01
DAV:  10    -0.445576742558E+03    0.32903E+01   -0.18864E+01 53384   0.115E+02    0.190E+01
DAV:  11    -0.442423887955E+03    0.31529E+01   -0.93534E+00 54104   0.750E+01    0.140E+01
DAV:  12    -0.441040203908E+03    0.13837E+01   -0.42749E+00 52560   0.634E+01    0.969E+00
DAV:  13    -0.440108745726E+03    0.93146E+00   -0.21285E+00 54120   0.439E+01    0.580E+00
DAV:  14    -0.439859610329E+03    0.24914E+00   -0.81463E-01 52552   0.258E+01    0.404E+00
DAV:  15    -0.439883620411E+03   -0.24010E-01   -0.37990E-01 43416   0.187E+01    0.404E+00
DAV:  16    -0.439875682321E+03    0.79381E-02   -0.47874E-01 48096   0.192E+01    0.384E+00
DAV:  17    -0.439882044632E+03   -0.63623E-02   -0.31529E-01 52000   0.188E+01    0.346E+00
DAV:  18    -0.439833379860E+03    0.48665E-01   -0.22231E-01 52992   0.985E+00    0.273E+00
DAV:  19    -0.439783530293E+03    0.49850E-01   -0.61715E-02 50240   0.590E+00    0.206E+00
DAV:  20    -0.439728716252E+03    0.54814E-01   -0.65134E-02 50128   0.952E+00    0.132E+00
DAV:  21    -0.439714399460E+03    0.14317E-01   -0.28249E-02 53184   0.487E+00    0.949E-01
DAV:  22    -0.439704069012E+03    0.10330E-01   -0.14177E-02 52744   0.336E+00    0.710E-01
DAV:  23    -0.439700842827E+03    0.32262E-02   -0.78262E-03 50240   0.191E+00    0.568E-01
DAV:  24    -0.439698273880E+03    0.25689E-02   -0.36500E-03 51976   0.146E+00    0.409E-01
DAV:  25    -0.439697287170E+03    0.98671E-03   -0.23982E-03 48352   0.137E+00    0.318E-01
DAV:  26    -0.439695643841E+03    0.16433E-02   -0.26435E-03 50440   0.123E+00    0.233E-01
DAV:  27    -0.439695139813E+03    0.50403E-03   -0.14742E-03 50984   0.923E-01    0.188E-01
DAV:  28    -0.439694848632E+03    0.29118E-03   -0.89037E-04 44296   0.868E-01    0.955E-02
DAV:  29    -0.439694880013E+03   -0.31380E-04   -0.50000E-04 41048   0.375E-01    0.841E-02
DAV:  30    -0.439694858142E+03    0.21871E-04   -0.76984E-05 29544   0.174E-01    0.760E-02
DAV:  31    -0.439694789039E+03    0.69103E-04   -0.52765E-05 19184   0.272E-01    0.485E-02
DAV:  32    -0.439694748040E+03    0.40999E-04   -0.79940E-05 18536   0.325E-01    0.223E-02
DAV:  33    -0.439694737066E+03    0.10974E-04   -0.29785E-05 20824   0.138E-01    0.103E-02
DAV:  34    -0.439694738757E+03   -0.16908E-05   -0.30343E-05 22928   0.994E-02
   1 F= -.43969474E+03 E0= -.43967082E+03  d E =-.478290E-01
```

Its density was then held while many empty bands were found on other meshes. ε₂ is the sum of the squared dipoles of all the vertical transitions at each energy, broadened by Gaussians of 0.2 eV, and ε₁ follows from it by the Kramers–Kronig relation. This treats electrons and holes as independent, so it has no excitons, no local fields and no transitions that need a phonon. These are the optical run's main settings.

```
ENCUT = 600
NBANDS = 332
ISMEAR = 0
SIGMA = 0.2
METAGGA = R2SCAN
LUSE_VDW = True
BPARAM = 11.95
CPARAM = 0.0093
ICHARG = 11
LOPTICS = True
OMEGAMAX = 120
NEDOS = 12001
CSHIFT = 0.01
```

#### Convergence

Bands cross the Fermi level, so there is no gap, and the free electrons screen light with a plasma energy ωp, which their velocities at the Fermi level set. The run has no spin. Magnetic order or a larger cell, which it doesn't allow, could open a gap. A run is complete up to its top band's lowest level, measured from the Fermi level, and VASP rounds the number of bands up to suit its processors.

On the 4×3×2 mesh VASP gives this tensor of ωp², in eV²:

```
 plasma frequency squared (from intraband transitions)
      29.164      -3.795       0.281
      -3.795      12.558      -0.716
       0.281      -0.716       5.945
```

On the 4×4×2 mesh VASP gives this tensor of ωp², in eV²:

```
 plasma frequency squared (from intraband transitions)
      20.471       0.696       0.689
       0.696      14.338       0.774
       0.689       0.774       5.729
```

On the 5×4×2 mesh VASP gives this tensor of ωp², in eV²:

```
 plasma frequency squared (from intraband transitions)
      44.844      -0.674       0.273
      -0.674      18.333       0.247
       0.273       0.247       5.514
```

| Mesh | Distinct points | Bands | Complete to (eV) | ωp² along x (eV²) | Along y | Along z |
| --- | --- | --- | --- | --- | --- | --- |
| 4×3×2 | 14 | 336 | 20.29 | 29.16 | 12.56 | 5.95 |
| 4×4×2 | 20 | 336 | 19.96 | 20.47 | 14.34 | 5.73 |
| 5×4×2 | 22 | 336 | 20.23 | 44.84 | 18.33 | 5.51 |

A metal's sums are rough, so the meshes are averaged. The free electrons add −ωp² / (ω (ω + iγ)) to the tensor, with an assumed damping γ of 0.1 eV. VASP's mean ωp² is 17.433 eV², whose root is 4.18 eV.

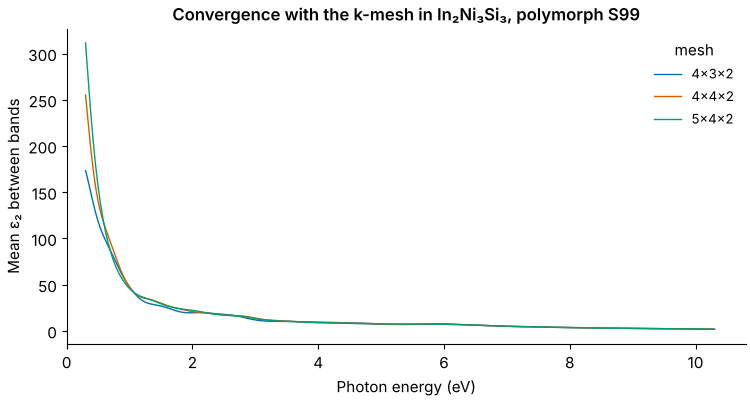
The mean ε₂ of transitions between bands on each k-mesh, as calculated, with no shift and no further smoothing.

#### The spectrum

 These are rows of VASP's imaginary part, every 0.1 eV and then every 0.5, on the 5×4×2 mesh, which has only the transitions between bands.

```
  frequency dependent IMAGINARY DIELECTRIC FUNCTION (independent particle, no local field effects) density-density
     E(ev)      X         Y         Z
    0.100000  259.535240  375.717660  190.668685
    0.200000  345.349334  494.055233  268.472776
    0.300000  292.386252  398.712248  243.609756
    0.400000  214.488219  266.065715  185.355504
    0.500000  156.389665  174.914760  136.387009
    0.600000  113.982486  120.091265  105.458552
    0.700000   82.353275   86.728414   86.563729
    0.800000   60.921813   66.729777   72.257067
    0.900000   47.447302   54.953754   60.125040
    1.000000   38.741005   47.993803   50.484536
    1.100000   32.554428   44.540801   43.146091
    1.200000   28.484096   43.715911   38.038518
    1.300000   26.295109   42.514290   34.865353
    1.400000   24.621142   38.803958   32.721484
    1.500000   22.754749   34.277228   30.688802
    1.600000   21.123874   31.181904   28.405603
    1.700000   19.931595   29.322162   26.225697
    1.800000   19.268424   27.676831   24.687568
    1.900000   19.180682   26.021027   23.862748
    2.000000   19.076729   24.271704   23.352813
    2.100000   18.367309   22.221088   22.804701
    2.200000   17.191508   20.061234   22.207890
    2.300000   16.008625   18.369117   21.477579
    2.400000   15.139238   17.596840   20.356920
    2.500000   14.881542   17.353567   19.016020
    2.600000   15.379887   16.720112   17.945240
    2.700000   16.136718   15.514697   17.171386
    2.800000   16.191586   14.207242   16.276667
    2.900000   15.045038   13.019386   15.137982
    3.000000   13.231747   12.001323   14.181327
    3.100000   11.630933   11.251217   13.697056
    3.200000   10.501548   10.684557   13.400175
    3.300000    9.726163   10.180132   13.010089
    3.400000    9.267504    9.863179   12.620186
    3.500000    9.025713    9.843332   12.321322
    3.600000    8.796641    9.963583   11.965733
    3.700000    8.492098    9.933396   11.430084
    3.800000    8.219573    9.626812   10.809401
    3.900000    8.101105    9.201366   10.284783
    4.000000    8.131123    8.846519    9.935658
    4.100000    8.194535    8.598260    9.722586
    4.200000    8.134176    8.403916    9.596236
    4.300000    7.910673    8.208393    9.460407
    4.400000    7.693009    8.007025    9.182104
    4.500000    7.636102    7.814722    8.769380
    4.600000    7.697335    7.641803    8.378818
    4.700000    7.761815    7.504177    8.123547
    4.800000    7.782856    7.411598    7.934552
    4.900000    7.785124    7.411225    7.685531
    5.000000    7.808679    7.519275    7.368466
    5.100000    7.846148    7.638727    7.063602
    5.200000    7.805401    7.664409    6.845130
    5.300000    7.629074    7.613943    6.718110
    5.400000    7.480955    7.636534    6.627011
    5.500000    7.530602    7.811775    6.547481
    5.600000    7.656321    8.029597    6.488056
    5.700000    7.718560    8.188144    6.424147
    5.800000    7.806478    8.270943    6.295617
    5.900000    7.918952    8.224427    6.066868
    6.000000    7.881041    8.008011    5.803480
    6.100000    7.690156    7.679390    5.608670
    6.200000    7.493728    7.362176    5.493234
    6.300000    7.323706    7.137287    5.398780
    6.400000    7.110036    6.952864    5.280944
    6.500000    6.801870    6.722629    5.130485
    6.600000    6.415703    6.462453    4.973750
    6.700000    6.009539    6.256601    4.855336
    6.800000    5.644436    6.114893    4.788226
    6.900000    5.382692    5.916701    4.725613
    7.000000    5.209934    5.565664    4.605525
    7.100000    5.045768    5.142789    4.442979
    7.200000    4.860239    4.795175    4.330027
    7.300000    4.644163    4.560242    4.290471
    7.400000    4.389176    4.377353    4.229793
    7.500000    4.162426    4.205785    4.081159
    7.600000    4.067881    4.058005    3.888176
    7.700000    4.099890    3.931384    3.718685
    7.800000    4.126781    3.799901    3.599702
    7.900000    4.045578    3.644060    3.524879
    8.000000    3.861524    3.461275    3.464503
    8.100000    3.638627    3.292089    3.393220
    8.200000    3.436767    3.192299    3.308337
    8.300000    3.284703    3.162245    3.210564
    8.400000    3.187627    3.148358    3.101930
    8.500000    3.114027    3.116071    3.005076
    8.600000    3.013850    3.074369    2.937831
    8.700000    2.880314    3.030549    2.877795
    8.800000    2.745563    2.967890    2.787589
    8.900000    2.637816    2.869423    2.669953
    9.000000    2.564156    2.733247    2.567717
    9.100000    2.517226    2.570880    2.500228
    9.200000    2.484171    2.415756    2.441564
    9.300000    2.446494    2.306459    2.368651
    9.400000    2.392690    2.248917    2.285130
    9.500000    2.323737    2.219471    2.203491
    9.600000    2.235567    2.189239    2.135497
    9.700000    2.122237    2.135169    2.090333
    9.800000    2.013121    2.056218    2.062026
    9.900000    1.958650    1.970401    2.032664
   10.000000    1.963643    1.889758    2.001481
   10.100000    1.971000    1.819845    1.983924
   10.200000    1.930695    1.759359    1.974202
   10.300000    1.860039    1.698018    1.943490
   10.500000    1.754002    1.575037    1.770434
   11.000000    1.512732    1.473259    1.430514
   11.500000    1.319263    1.351296    1.255247
   12.000000    1.242861    1.130059    1.112243
   12.500000    1.112417    0.972937    1.030383
   13.000000    0.987315    0.906498    0.943214
   13.500000    0.810594    0.812421    0.835515
   14.000000    0.719637    0.708773    0.736455
   14.500000    0.685378    0.660150    0.724830
   15.000000    0.710833    0.703338    0.731968
   15.500000    0.682475    0.681161    0.765658
   16.000000    0.608802    0.633344    0.679488
   16.500000    0.561638    0.618093    0.641522
   17.000000    0.580809    0.603471    0.641680
   17.500000    0.545495    0.567040    0.608412
   18.000000    0.526829    0.567216    0.605537
   18.500000    0.491821    0.515288    0.512240
   19.000000    0.519549    0.496063    0.488627
   19.500000    0.484077    0.484472    0.477203
```

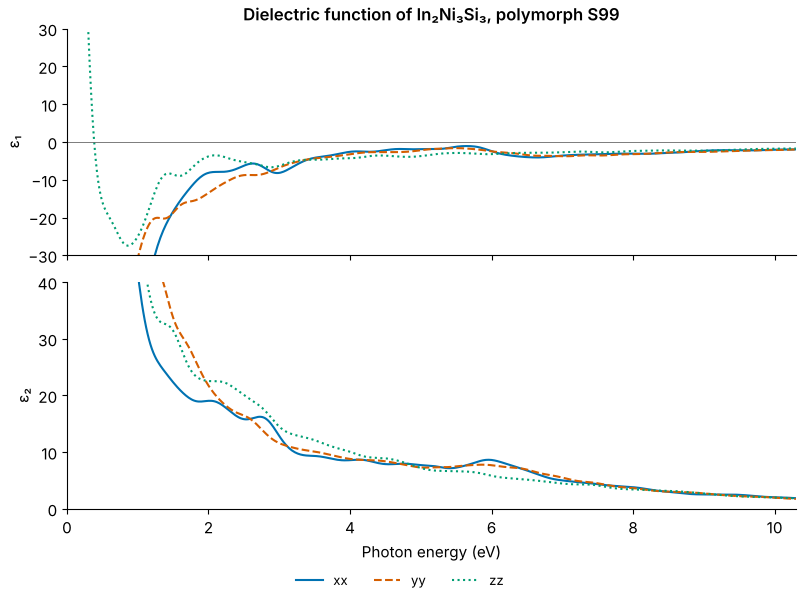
The real (top) and imaginary (bottom) diagonal parts of the dielectric tensor from independent transitions in r²SCAN+rVV10, with the free electrons' term. It is drawn from 0.1 eV, with the scales cut.

The table gives the tensor that results, in the axes above, each value as a mean over 0.02 eV. The complex index is n + ik = √ε, the absorption coefficient is α = 4πk/λ, and the reflectance face on is |(√ε − 1)/(√ε + 1)|². In the table n, k and α are those of the mean of the tensor's diagonal, and R is the mean over its three principal polarisations.

| Energy (eV) | ε₁ xx | ε₁ yy | ε₁ zz | ε₂ xx | ε₂ yy | ε₂ zz | n | k | α (1/µm) | R (%) |
| --- | --- | --- | --- | --- | --- | --- | --- | --- | --- | --- |
| 0.2 | -460.27 | -85.75 | 79.16 | 563.93 | 516.77 | 290.76 | 12.792 | 17.868 | 36.22 | 88.8 |
| 0.3 | -254.90 | -106.74 | 29.93 | 319.92 | 357.14 | 237.49 | 10.337 | 14.745 | 44.84 | 87.5 |
| 0.4 | -172.33 | -113.39 | -3.42 | 211.70 | 234.46 | 184.46 | 8.212 | 12.799 | 51.89 | 86.4 |
| 0.5 | -128.02 | -92.82 | -15.87 | 154.95 | 156.80 | 143.32 | 6.785 | 11.178 | 56.65 | 85.1 |
| 0.6 | -104.27 | -70.64 | -19.93 | 119.10 | 116.20 | 116.34 | 5.876 | 9.974 | 60.65 | 83.8 |
| 0.7 | -88.62 | -57.46 | -23.57 | 91.26 | 92.96 | 97.49 | 5.151 | 9.115 | 64.67 | 82.8 |
| 0.8 | -75.01 | -48.85 | -26.82 | 69.64 | 74.55 | 80.74 | 4.473 | 8.381 | 67.95 | 82.1 |
| 0.9 | -62.89 | -39.63 | -27.26 | 53.63 | 60.23 | 65.35 | 3.905 | 7.649 | 69.77 | 81.0 |
| 1.0 | -52.03 | -30.82 | -25.03 | 41.65 | 51.54 | 52.54 | 3.498 | 6.943 | 70.37 | 79.6 |
| 1.1 | -41.90 | -24.37 | -20.89 | 33.21 | 46.93 | 42.56 | 3.249 | 6.294 | 70.17 | 77.7 |
| 1.2 | -33.07 | -20.78 | -15.50 | 28.22 | 44.57 | 36.01 | 3.154 | 5.750 | 69.93 | 75.3 |
| 1.3 | -26.42 | -20.10 | -10.72 | 25.63 | 42.26 | 33.20 | 3.134 | 5.376 | 70.84 | 73.2 |
| 1.4 | -21.83 | -20.20 | -8.46 | 23.91 | 38.17 | 32.55 | 3.076 | 5.128 | 72.76 | 71.7 |
| 1.5 | -18.42 | -18.76 | -8.60 | 22.33 | 33.75 | 31.43 | 2.972 | 4.908 | 74.62 | 70.6 |
| 1.6 | -15.57 | -16.80 | -8.98 | 20.92 | 30.96 | 28.70 | 2.864 | 4.689 | 76.04 | 69.3 |
| 1.7 | -13.09 | -15.91 | -8.02 | 19.79 | 29.00 | 25.62 | 2.772 | 4.475 | 77.10 | 67.7 |
| 1.8 | -10.87 | -15.52 | -6.23 | 19.07 | 26.57 | 23.65 | 2.707 | 4.267 | 77.84 | 66.0 |
| 1.9 | -9.12 | -14.70 | -4.72 | 18.92 | 23.95 | 22.81 | 2.679 | 4.085 | 78.68 | 64.5 |
| 2.0 | -8.17 | -13.49 | -3.81 | 19.04 | 21.74 | 22.55 | 2.670 | 3.952 | 80.12 | 63.4 |
| 2.1 | -7.93 | -12.24 | -3.53 | 18.90 | 20.04 | 22.51 | 2.651 | 3.863 | 82.23 | 62.8 |
| 2.2 | -7.92 | -11.10 | -3.83 | 18.24 | 18.71 | 22.37 | 2.605 | 3.795 | 84.63 | 62.4 |
| 2.3 | -7.68 | -10.09 | -4.43 | 17.26 | 17.67 | 21.84 | 2.541 | 3.723 | 86.79 | 61.9 |
| 2.4 | -7.09 | -9.24 | -4.94 | 16.32 | 16.95 | 21.00 | 2.484 | 3.642 | 88.58 | 61.2 |
| 2.5 | -6.29 | -8.79 | -5.30 | 15.81 | 16.46 | 20.09 | 2.443 | 3.572 | 90.51 | 60.5 |
| 2.6 | -5.74 | -8.76 | -5.60 | 15.89 | 15.77 | 19.25 | 2.402 | 3.531 | 93.06 | 60.2 |
| 2.7 | -5.96 | -8.73 | -6.01 | 16.21 | 14.66 | 18.40 | 2.336 | 3.515 | 96.20 | 60.4 |
| 2.8 | -6.96 | -8.34 | -6.50 | 15.98 | 13.38 | 17.30 | 2.225 | 3.495 | 99.19 | 60.9 |
| 2.9 | -7.97 | -7.61 | -6.69 | 14.72 | 12.30 | 15.86 | 2.084 | 3.430 | 100.83 | 61.0 |
| 3.0 | -8.19 | -6.78 | -6.33 | 12.85 | 11.58 | 14.49 | 1.961 | 3.308 | 100.59 | 60.3 |
| 3.1 | -7.52 | -6.07 | -5.68 | 11.18 | 11.12 | 13.59 | 1.891 | 3.163 | 99.37 | 59.0 |
| 3.2 | -6.49 | -5.50 | -5.15 | 10.12 | 10.77 | 13.09 | 1.867 | 3.033 | 98.37 | 57.4 |
| 3.3 | -5.48 | -5.02 | -4.83 | 9.57 | 10.48 | 12.77 | 1.866 | 2.931 | 98.05 | 55.8 |
| 3.4 | -4.69 | -4.63 | -4.70 | 9.38 | 10.28 | 12.47 | 1.872 | 2.860 | 98.55 | 54.5 |
| 3.5 | -4.19 | -4.36 | -4.69 | 9.31 | 10.08 | 12.10 | 1.867 | 2.811 | 99.72 | 53.7 |
| 3.6 | -3.90 | -4.16 | -4.67 | 9.18 | 9.85 | 11.63 | 1.847 | 2.767 | 100.95 | 53.1 |
| 3.7 | -3.64 | -3.98 | -4.56 | 8.93 | 9.57 | 11.16 | 1.820 | 2.716 | 101.83 | 52.4 |
| 3.8 | -3.30 | -3.77 | -4.42 | 8.68 | 9.27 | 10.77 | 1.800 | 2.659 | 102.41 | 51.6 |
| 3.9 | -2.91 | -3.52 | -4.34 | 8.55 | 9.00 | 10.43 | 1.789 | 2.606 | 102.99 | 50.7 |
| 4.0 | -2.60 | -3.24 | -4.30 | 8.57 | 8.79 | 10.05 | 1.784 | 2.562 | 103.85 | 50.0 |
| 4.1 | -2.50 | -2.99 | -4.19 | 8.66 | 8.66 | 9.61 | 1.776 | 2.526 | 104.98 | 49.5 |
| 4.2 | -2.56 | -2.79 | -3.96 | 8.60 | 8.60 | 9.23 | 1.766 | 2.495 | 106.19 | 49.0 |
| 4.3 | -2.59 | -2.70 | -3.70 | 8.35 | 8.58 | 9.04 | 1.756 | 2.465 | 107.45 | 48.6 |
| 4.4 | -2.45 | -2.69 | -3.58 | 8.05 | 8.51 | 8.97 | 1.745 | 2.439 | 108.78 | 48.2 |
| 4.5 | -2.18 | -2.71 | -3.62 | 7.87 | 8.37 | 8.89 | 1.733 | 2.417 | 110.23 | 47.8 |
| 4.6 | -1.95 | -2.72 | -3.75 | 7.87 | 8.17 | 8.71 | 1.719 | 2.399 | 111.87 | 47.6 |
| 4.7 | -1.85 | -2.68 | -3.88 | 7.94 | 7.93 | 8.41 | 1.697 | 2.384 | 113.59 | 47.6 |
| 4.8 | -1.90 | -2.60 | -3.94 | 7.94 | 7.68 | 8.02 | 1.666 | 2.364 | 115.02 | 47.5 |
| 4.9 | -1.94 | -2.43 | -3.91 | 7.83 | 7.44 | 7.59 | 1.635 | 2.330 | 115.74 | 47.2 |
| 5.0 | -1.90 | -2.19 | -3.74 | 7.70 | 7.29 | 7.18 | 1.616 | 2.286 | 115.86 | 46.6 |
| 5.1 | -1.87 | -1.97 | -3.49 | 7.62 | 7.26 | 6.89 | 1.615 | 2.247 | 116.14 | 45.8 |
| 5.2 | -1.88 | -1.83 | -3.23 | 7.50 | 7.31 | 6.73 | 1.617 | 2.220 | 117.03 | 45.3 |
| 5.3 | -1.81 | -1.77 | -3.05 | 7.29 | 7.33 | 6.68 | 1.617 | 2.196 | 117.98 | 44.8 |
| 5.4 | -1.56 | -1.68 | -2.95 | 7.15 | 7.36 | 6.64 | 1.625 | 2.169 | 118.73 | 44.1 |
| 5.5 | -1.26 | -1.63 | -2.91 | 7.25 | 7.47 | 6.61 | 1.649 | 2.156 | 120.21 | 43.7 |
| 5.6 | -1.10 | -1.69 | -2.93 | 7.53 | 7.60 | 6.59 | 1.670 | 2.167 | 122.98 | 43.8 |
| 5.7 | -1.10 | -1.81 | -3.02 | 7.88 | 7.69 | 6.52 | 1.680 | 2.191 | 126.57 | 44.3 |
| 5.8 | -1.31 | -1.98 | -3.15 | 8.28 | 7.75 | 6.36 | 1.676 | 2.226 | 130.88 | 45.2 |
| 5.9 | -1.80 | -2.22 | -3.24 | 8.59 | 7.77 | 6.11 | 1.651 | 2.268 | 135.63 | 46.3 |
| 6.0 | -2.44 | -2.48 | -3.22 | 8.61 | 7.68 | 5.82 | 1.603 | 2.299 | 139.78 | 47.3 |
| 6.1 | -3.00 | -2.68 | -3.11 | 8.35 | 7.52 | 5.58 | 1.548 | 2.309 | 142.74 | 47.9 |
| 6.2 | -3.40 | -2.81 | -3.00 | 7.96 | 7.36 | 5.44 | 1.500 | 2.307 | 144.95 | 48.3 |
| 6.3 | -3.67 | -2.96 | -2.93 | 7.57 | 7.27 | 5.34 | 1.459 | 2.305 | 147.17 | 48.7 |
| 6.4 | -3.87 | -3.19 | -2.89 | 7.17 | 7.15 | 5.24 | 1.414 | 2.305 | 149.54 | 49.2 |
| 6.5 | -4.01 | -3.46 | -2.87 | 6.75 | 6.91 | 5.13 | 1.361 | 2.302 | 151.64 | 49.9 |
| 6.6 | -4.09 | -3.62 | -2.87 | 6.31 | 6.56 | 5.02 | 1.304 | 2.287 | 152.97 | 50.4 |
| 6.7 | -4.08 | -3.67 | -2.86 | 5.87 | 6.24 | 4.88 | 1.253 | 2.260 | 153.45 | 50.7 |
| 6.8 | -3.96 | -3.67 | -2.84 | 5.47 | 5.99 | 4.73 | 1.212 | 2.227 | 153.47 | 50.7 |
| 6.9 | -3.77 | -3.73 | -2.79 | 5.18 | 5.77 | 4.58 | 1.179 | 2.195 | 153.53 | 50.6 |
| 7.0 | -3.61 | -3.78 | -2.73 | 5.00 | 5.50 | 4.45 | 1.149 | 2.167 | 153.71 | 50.5 |
| 7.1 | -3.50 | -3.77 | -2.64 | 4.85 | 5.19 | 4.34 | 1.122 | 2.135 | 153.66 | 50.3 |
| 7.2 | -3.40 | -3.66 | -2.56 | 4.72 | 4.93 | 4.30 | 1.105 | 2.104 | 153.56 | 49.9 |
| 7.3 | -3.34 | -3.55 | -2.55 | 4.61 | 4.78 | 4.31 | 1.095 | 2.085 | 154.30 | 49.8 |
| 7.4 | -3.32 | -3.54 | -2.64 | 4.49 | 4.67 | 4.26 | 1.075 | 2.079 | 155.94 | 50.1 |
| 7.5 | -3.29 | -3.58 | -2.73 | 4.33 | 4.49 | 4.11 | 1.041 | 2.070 | 157.32 | 50.6 |
| 7.6 | -3.22 | -3.56 | -2.75 | 4.18 | 4.24 | 3.89 | 1.003 | 2.046 | 157.59 | 51.0 |
| 7.7 | -3.15 | -3.47 | -2.69 | 4.07 | 4.01 | 3.69 | 0.974 | 2.013 | 157.08 | 50.9 |
| 7.8 | -3.10 | -3.34 | -2.58 | 3.98 | 3.85 | 3.53 | 0.957 | 1.981 | 156.58 | 50.5 |
| 7.9 | -3.08 | -3.26 | -2.46 | 3.90 | 3.75 | 3.45 | 0.946 | 1.956 | 156.64 | 50.2 |
| 8.0 | -3.10 | -3.22 | -2.38 | 3.80 | 3.64 | 3.41 | 0.932 | 1.941 | 157.38 | 50.2 |
| 8.1 | -3.13 | -3.19 | -2.34 | 3.66 | 3.49 | 3.37 | 0.909 | 1.928 | 158.27 | 50.5 |
| 8.2 | -3.14 | -3.12 | -2.32 | 3.46 | 3.32 | 3.30 | 0.881 | 1.907 | 158.48 | 50.8 |
| 8.3 | -3.07 | -3.01 | -2.28 | 3.26 | 3.17 | 3.24 | 0.858 | 1.877 | 157.90 | 50.7 |
| 8.4 | -2.97 | -2.88 | -2.25 | 3.10 | 3.07 | 3.20 | 0.845 | 1.848 | 157.31 | 50.4 |
| 8.5 | -2.88 | -2.78 | -2.24 | 2.99 | 3.01 | 3.16 | 0.836 | 1.826 | 157.32 | 50.1 |
| 8.6 | -2.81 | -2.71 | -2.27 | 2.86 | 2.97 | 3.10 | 0.823 | 1.809 | 157.70 | 50.1 |
| 8.7 | -2.72 | -2.66 | -2.29 | 2.73 | 2.93 | 3.02 | 0.807 | 1.791 | 157.93 | 50.2 |
| 8.8 | -2.59 | -2.64 | -2.30 | 2.61 | 2.88 | 2.92 | 0.791 | 1.771 | 157.96 | 50.2 |
| 8.9 | -2.45 | -2.64 | -2.30 | 2.54 | 2.81 | 2.82 | 0.777 | 1.752 | 158.03 | 50.1 |
| 9.0 | -2.33 | -2.64 | -2.30 | 2.52 | 2.70 | 2.70 | 0.762 | 1.733 | 158.08 | 50.1 |
| 9.1 | -2.25 | -2.61 | -2.27 | 2.52 | 2.58 | 2.57 | 0.747 | 1.712 | 157.93 | 50.0 |
| 9.2 | -2.20 | -2.55 | -2.22 | 2.52 | 2.47 | 2.45 | 0.734 | 1.691 | 157.67 | 49.9 |
| 9.3 | -2.18 | -2.48 | -2.16 | 2.52 | 2.38 | 2.35 | 0.723 | 1.671 | 157.54 | 49.8 |
| 9.4 | -2.18 | -2.41 | -2.09 | 2.50 | 2.29 | 2.26 | 0.711 | 1.653 | 157.51 | 49.8 |
| 9.5 | -2.20 | -2.34 | -2.02 | 2.45 | 2.22 | 2.19 | 0.700 | 1.635 | 157.47 | 49.7 |
| 9.6 | -2.22 | -2.26 | -1.95 | 2.37 | 2.17 | 2.14 | 0.688 | 1.618 | 157.43 | 49.7 |
| 9.7 | -2.22 | -2.21 | -1.89 | 2.27 | 2.13 | 2.09 | 0.676 | 1.601 | 157.39 | 49.6 |
| 9.8 | -2.18 | -2.19 | -1.84 | 2.16 | 2.09 | 2.06 | 0.664 | 1.584 | 157.31 | 49.6 |
| 9.9 | -2.11 | -2.17 | -1.81 | 2.07 | 2.03 | 2.02 | 0.652 | 1.566 | 157.17 | 49.6 |
| 10.0 | -2.04 | -2.15 | -1.78 | 2.03 | 1.95 | 1.98 | 0.641 | 1.549 | 157.03 | 49.6 |
| 10.1 | -2.01 | -2.10 | -1.75 | 1.99 | 1.87 | 1.93 | 0.629 | 1.533 | 156.97 | 49.7 |
| 10.2 | -2.00 | -2.05 | -1.73 | 1.93 | 1.79 | 1.89 | 0.616 | 1.519 | 157.00 | 49.9 |
| 10.5 | -1.90 | -1.87 | -1.67 | 1.72 | 1.59 | 1.66 | 0.567 | 1.462 | 155.59 | 50.6 |
| 11.0 | -1.59 | -1.57 | -1.41 | 1.44 | 1.42 | 1.50 | 0.540 | 1.347 | 150.15 | 48.4 |
| 11.5 | -1.37 | -1.43 | -1.26 | 1.26 | 1.26 | 1.26 | 0.497 | 1.265 | 147.44 | 48.2 |
| 12.0 | -1.16 | -1.18 | -1.04 | 1.16 | 1.12 | 1.13 | 0.486 | 1.168 | 142.06 | 45.6 |
| 12.5 | -1.04 | -1.07 | -0.89 | 1.05 | 1.01 | 1.02 | 0.466 | 1.103 | 139.79 | 44.6 |
| 13.0 | -0.87 | -0.90 | -0.77 | 0.96 | 0.91 | 0.94 | 0.457 | 1.027 | 135.28 | 42.5 |
| 13.5 | -0.73 | -0.76 | -0.64 | 0.85 | 0.80 | 0.83 | 0.435 | 0.949 | 129.90 | 41.2 |
| 14.0 | -0.60 | -0.61 | -0.49 | 0.80 | 0.75 | 0.76 | 0.441 | 0.873 | 123.88 | 37.9 |
| 14.5 | -0.49 | -0.49 | -0.38 | 0.76 | 0.69 | 0.71 | 0.447 | 0.807 | 118.66 | 34.9 |
| 15.0 | -0.38 | -0.33 | -0.23 | 0.75 | 0.69 | 0.72 | 0.485 | 0.741 | 112.61 | 29.5 |
| 15.5 | -0.40 | -0.34 | -0.25 | 0.73 | 0.71 | 0.76 | 0.487 | 0.753 | 118.24 | 29.9 |
| 16.0 | -0.30 | -0.24 | -0.17 | 0.63 | 0.62 | 0.66 | 0.470 | 0.676 | 109.68 | 28.3 |
| 16.5 | -0.22 | -0.18 | -0.12 | 0.59 | 0.62 | 0.66 | 0.487 | 0.640 | 107.11 | 25.8 |
| 17.0 | -0.17 | -0.14 | -0.09 | 0.57 | 0.59 | 0.64 | 0.493 | 0.612 | 105.50 | 24.4 |
| 17.5 | -0.12 | -0.07 | -0.06 | 0.53 | 0.57 | 0.61 | 0.497 | 0.574 | 101.81 | 22.8 |
| 18.0 | -0.07 | -0.05 | -0.05 | 0.52 | 0.55 | 0.58 | 0.498 | 0.550 | 100.39 | 21.9 |
| 18.5 | -0.01 | -0.01 | 0.01 | 0.46 | 0.52 | 0.51 | 0.500 | 0.501 | 93.92 | 20.1 |
| 19.0 | 0.04 | 0.03 | 0.05 | 0.48 | 0.52 | 0.51 | 0.522 | 0.482 | 92.75 | 18.1 |
| 19.5 | 0.06 | 0.04 | 0.06 | 0.45 | 0.50 | 0.49 | 0.519 | 0.464 | 91.74 | 17.7 |

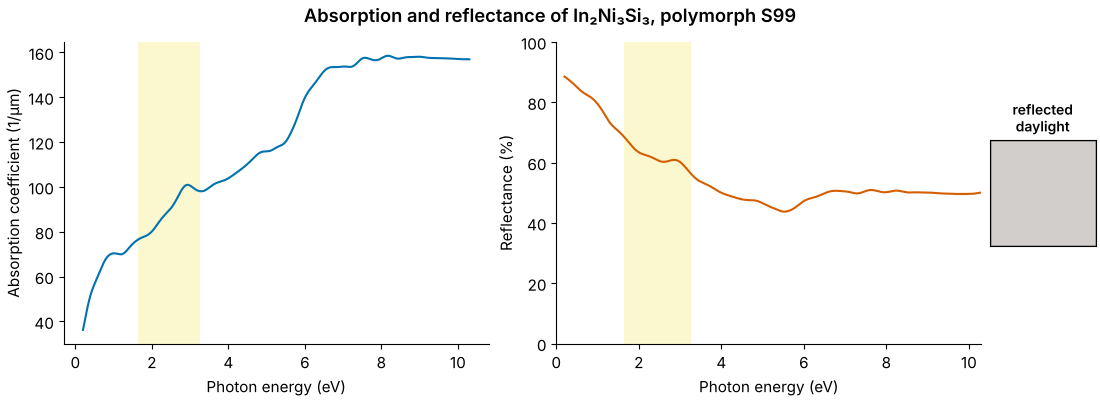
The absorption coefficient of the mean permittivity (left), and the reflectance face on as a mean over polarisations, smoothed by 0.05 eV (middle). Yellow marks the visible range. The square is the colour of reflected daylight.

Reflected daylight has the CIELAB coordinates L* 83, a* 1, b* 1, which is light grey.

#### Energy loss and films

A fast electron loses energy in proportion to −Im(1/ε), which peaks at a plasmon, where ε₁ passes through zero. A peak at which ε₁ stays far from zero comes from transitions between bands, and the main plasmon can lie above the range shown. Local fields, which are left out, move such peaks. The curve is highest near the end of its range, and isn't reliable there, since local fields can damp such a rise strongly and the calculated bands are running out.

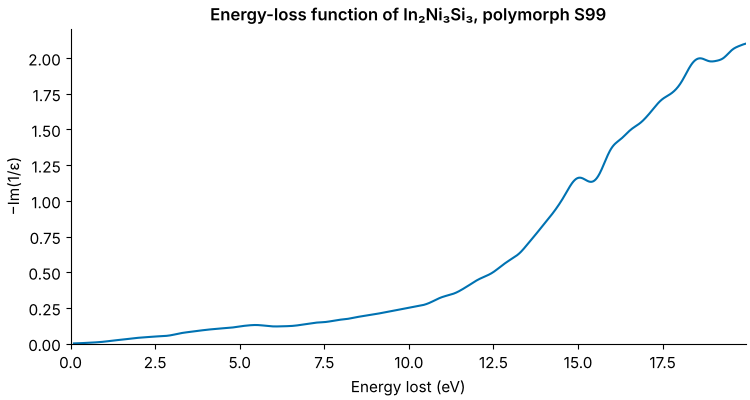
The loss function of the mean permittivity, as fast electrons would see it at small angles, smoothed by 0.1 eV.

A free-standing film of thickness d passes the share |(1 − r²) e^(iδ) / (1 − r² e^(2iδ))|² of the light, with r = (√ε − 1)/(√ε + 1) and δ = 2π √ε d/λ. The table gives it in %, for the mean permittivity.

| Wavelength (nm) | 5 nm | 20 nm | 50 nm |
| --- | --- | --- | --- |
| 193 | 39.8 | 4.5 | 0.1 |
| 248 | 44.8 | 7.8 | 0.3 |
| 355 | 45.0 | 8.6 | 0.5 |
| 405 | 43.6 | 7.9 | 0.4 |
| 486 | 40.0 | 7.3 | 0.5 |
| 589 | 40.7 | 7.9 | 0.7 |
| 656 | 41.5 | 8.2 | 0.8 |
| 1064 | 38.8 | 7.0 | 0.8 |
| 1550 | 29.6 | 4.3 | 0.5 |
| 2500 | 24.2 | 3.4 | 0.4 |

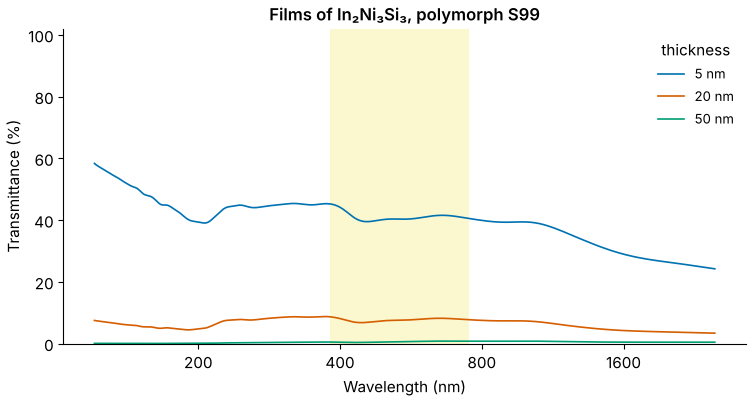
The transmittance of free-standing films of fine grains. Yellow marks the visible range.

#### Error bars

Each value was found again on each mesh alone. Its error bar is their standard deviation. The meshes are close to each other, and all have the same count along a₃, so that covers only part of the sampling's error, and not the smearing, the functional or the assumed damping.

|  | Value | 4×3×2 | 4×4×2 | 5×4×2 | ± |
| --- | --- | --- | --- | --- | --- |
| Plasma energy of the free electrons, as a root mean square (eV) | 4.18 | 3.99 | 3.68 | 4.79 | 0.57 |
| Least principal plasma energy (eV) | 2.39 | 2.42 | 2.37 | 2.35 | 0.04 |
| Greatest principal plasma energy (eV) | 5.62 | 5.48 | 4.54 | 6.70 | 1.08 |
| Reflectance at 193 nm (%) | 49.4 | 48.3 | 49.7 | 50.1 | 1.0 |
| Reflectance at 450 nm (%) | 60.7 | 60.1 | 59.4 | 62.5 | 1.6 |
| Reflectance at 589 nm (%) | 62.8 | 59.0 | 62.5 | 66.5 | 3.8 |
| Reflectance at 1550 nm (%) | 82.1 | 79.9 | 81.5 | 84.3 | 2.2 |

#### Limits

The filling is smeared by 0.2 eV, which lowers the plasma energy of a band not much wider than that. The error bars don't cover it.

Along an axis with only two k-points symmetry can cancel the velocity, so VASP's plasma energy along it is probably too low, and a value near zero isn't a result.

The plasma energy isn't converged with the k-mesh, and so neither is the infrared.

n, k, α, the loss function and the films use the plain mean of ε, which is rough wherever ε₁ has unlike signs along the axes.
